# Simulated properties of Na4SrTe2F2, polymorph S40

The nominal charges in Na4SrTe2F2 are Na +1, Sr +2, Te -2 and F -1. A structure search gave the polymorphs and their orderings their names. “The learned potential” is the interatomic potential of that search. These logs supplement a report on the compound, whose other calculations supply the inputs that aren't derived here.

S40, an ordered state, as relaxed in r²SCAN+rVV10 with no U, in fractional coordinates:
P1; a 4.625, b 14.002, c 19.260, α 74.7, β 89.7, γ 89.9
Na 0.534 0.697 0.026
Na 0.533 0.514 0.511
Na 0.035 0.830 0.037
Na 0.526 0.426 0.756
Na 0.028 0.595 0.756
Na 0.029 0.470 0.631
Na 0.015 0.389 0.880
Na 0.032 0.683 0.511
Na 0.038 0.250 0.361
Na 0.567 0.308 0.086
Na 0.533 0.182 0.494
Na 0.531 0.092 0.746
Na 0.030 0.258 0.752
Na 0.031 0.136 0.622
Na 0.031 0.032 0.868
Na 0.034 0.346 0.506
Na 0.035 0.876 0.372
Na 0.534 0.979 0.993
Na 0.533 0.855 0.500
Na 0.529 0.759 0.752
Na 0.030 0.926 0.746
Na 0.030 0.808 0.626
Na 0.029 0.727 0.878
Na 0.033 0.020 0.491
Sr 0.538 0.834 0.205
Sr 0.037 0.573 0.364
Sr 0.544 0.484 0.204
Sr 0.037 0.507 0.023
Sr 0.034 0.083 0.238
Sr 0.033 0.165 0.002
Te 0.041 0.659 0.189
Te 0.535 0.724 0.389
Te 0.530 0.636 0.631
Te 0.523 0.549 0.881
Te 0.051 0.328 0.187
Te 0.537 0.399 0.384
Te 0.531 0.304 0.628
Te 0.530 0.211 0.874
Te 0.535 0.079 0.120
Te 0.533 0.059 0.368
Te 0.531 0.974 0.620
Te 0.530 0.882 0.868
F 0.985 0.338 0.002
F 0.537 0.833 0.074
F 0.033 0.518 0.502
F 0.026 0.426 0.755
F 0.033 0.998 0.988
F 0.539 0.523 0.072
F 0.033 0.185 0.495
F 0.031 0.093 0.746
F 0.032 0.685 0.000
F 0.036 0.905 0.247
F 0.033 0.850 0.501
F 0.029 0.760 0.749
Na has 4 to 6 Te/F at 2.22–3.80 Å (uncounted ones from 2.95); Sr has 6 or 7 Te/F at 2.41–3.55 Å.
By those neighbours, the Na polyhedra share corners, edges and faces with one another and form a three-dimensional network; the Sr polyhedra share corners and edges with one another and form sheets. All the bonds between cations and anions together form a three-dimensional network.

A calculation below may use another cell or other axes, or relax the structure again.

## Thermal expansion and heat capacity of polymorph S40

The phonons here are calculated in the learned interatomic potential that was used for the structure search.

A harmonic crystal doesn't expand. A real one does because its frequencies change with strain, so that straining it can lower the phonons' free energy at the cost of some elastic energy. Two routes are taken. The first expands to first order about the static structure, which gives every direction. The second finds the least of the free energy over several volumes, which also gives the bulk modulus against temperature, but it keeps the static shape of the cell at each volume. Neither includes the change of frequency that the phonons' own amplitudes bring.

### Polymorph S40

The structure (P1, 54 atoms) was taken from DFT and relaxed again in the learned potential, since phonons need a structure at rest in the forces that are used. Its volume went from 22.277 to 22.252 Å³ per atom, a change of −0.1%, and the furthest that an atom moved within the cell was 0.073 Å. The conventional cell is then a = 4.608, b = 13.981 and c = 19.339 Å, with α = 74.7°, β = 89.7° and γ = 89.9°.

The force constants come from moving each of the 54 atoms of the primitive cell by ±0.02 Å along three axes, in a supercell of 1890 atoms whose shortest repeat is 37.4 Å. On a mesh of 16×6×4 wave vectors, which avoids Γ, the frequencies reach 9.60 THz and average 4.56 THz. The lowest is 0.21 THz, so none is imaginary.

The mesh's modes are spread as follows, per atom of the crystal. Each mode is divided among the elements by their shares of its kinetic energy.

| Frequency (THz) | All | F | Na | Sr | Te |
| --- | --- | --- | --- | --- | --- |
| 0.00 to 0.32 | 0.0008 | 0.0001 | 0.0001 | 0.0001 | 0.0004 |
| 0.32 to 0.64 | 0.0040 | 0.0003 | 0.0007 | 0.0008 | 0.0021 |
| 0.64 to 0.96 | 0.0144 | 0.0010 | 0.0023 | 0.0032 | 0.0078 |
| 0.96 to 1.28 | 0.0413 | 0.0034 | 0.0066 | 0.0086 | 0.0227 |
| 1.28 to 1.60 | 0.0666 | 0.0044 | 0.0102 | 0.0130 | 0.0391 |
| 1.60 to 1.92 | 0.1162 | 0.0046 | 0.0148 | 0.0168 | 0.0800 |
| 1.92 to 2.24 | 0.1508 | 0.0048 | 0.0210 | 0.0207 | 0.1042 |
| 2.24 to 2.56 | 0.1738 | 0.0065 | 0.0274 | 0.0262 | 0.1138 |
| 2.56 to 2.88 | 0.1761 | 0.0058 | 0.0373 | 0.0231 | 0.1099 |
| 2.88 to 3.20 | 0.1551 | 0.0085 | 0.0677 | 0.0270 | 0.0520 |
| 3.20 to 3.52 | 0.1754 | 0.0120 | 0.0988 | 0.0324 | 0.0322 |
| 3.52 to 3.84 | 0.1826 | 0.0149 | 0.1023 | 0.0363 | 0.0291 |
| 3.84 to 4.16 | 0.1741 | 0.0144 | 0.0976 | 0.0355 | 0.0266 |
| 4.16 to 4.48 | 0.1726 | 0.0177 | 0.1017 | 0.0331 | 0.0202 |
| 4.48 to 4.80 | 0.1230 | 0.0205 | 0.0818 | 0.0122 | 0.0085 |
| 4.80 to 5.12 | 0.1249 | 0.0207 | 0.0920 | 0.0077 | 0.0046 |
| 5.12 to 5.44 | 0.1516 | 0.0310 | 0.1092 | 0.0074 | 0.0039 |
| 5.44 to 5.76 | 0.1598 | 0.0404 | 0.1104 | 0.0064 | 0.0026 |
| 5.76 to 6.08 | 0.1018 | 0.0343 | 0.0616 | 0.0044 | 0.0014 |
| 6.08 to 6.40 | 0.0880 | 0.0429 | 0.0412 | 0.0030 | 0.0008 |
| 6.40 to 6.72 | 0.0965 | 0.0481 | 0.0451 | 0.0025 | 0.0009 |
| 6.72 to 7.04 | 0.0970 | 0.0527 | 0.0412 | 0.0024 | 0.0007 |
| 7.04 to 7.36 | 0.1034 | 0.0652 | 0.0360 | 0.0015 | 0.0007 |
| 7.36 to 7.68 | 0.0931 | 0.0579 | 0.0325 | 0.0021 | 0.0006 |
| 7.68 to 8.00 | 0.0701 | 0.0432 | 0.0251 | 0.0014 | 0.0004 |
| 8.00 to 8.32 | 0.0706 | 0.0366 | 0.0315 | 0.0021 | 0.0005 |
| 8.32 to 8.65 | 0.0438 | 0.0238 | 0.0186 | 0.0011 | 0.0003 |
| 8.65 to 8.97 | 0.0370 | 0.0229 | 0.0128 | 0.0011 | 0.0002 |
| 8.97 to 9.29 | 0.0217 | 0.0171 | 0.0035 | 0.0009 | 0.0002 |
| 9.29 to 9.61 | 0.0139 | 0.0109 | 0.0024 | 0.0005 | 0.0001 |

#### Heat capacity and entropy

With x = hν/kT, a mode adds k·x²eˣ/(eˣ − 1)² to the heat capacity, k[x/(eˣ − 1) − ln(1 − e⁻ˣ)] to the entropy, and hν/2 + kT ln(1 − e⁻ˣ) to the free energy. These are averaged over the mesh, and given per atom. The mean square frequency is 24.95 THz², which corresponds to a Debye temperature of (h/k)·√(5⟨ν²⟩/3) = 309 K.

| T (K) | Free energy (meV) | Energy (meV) | Entropy (k) | Cv (k) | Cv (J/(g K)) |
| --- | --- | --- | --- | --- | --- |
| 0 | 28.30 | 28.30 | 0.0000 | 0.0000 | 0.0000 |
| 30 | 28.19 | 28.62 | 0.1674 | 0.4231 | 0.0670 |
| 40 | 27.97 | 29.11 | 0.3295 | 0.7199 | 0.1139 |
| 50 | 27.61 | 29.86 | 0.5218 | 1.0113 | 0.1601 |
| 75 | 25.92 | 32.72 | 1.0531 | 1.6166 | 0.2559 |
| 100 | 23.08 | 36.68 | 1.5786 | 2.0277 | 0.3209 |
| 125 | 19.15 | 41.36 | 2.0620 | 2.2961 | 0.3634 |
| 150 | 14.23 | 46.51 | 2.4974 | 2.4736 | 0.3915 |
| 200 | 1.81 | 57.66 | 3.2407 | 2.6793 | 0.4241 |
| 250 | −13.51 | 69.46 | 3.8512 | 2.7865 | 0.4410 |
| 300 | −31.24 | 81.61 | 4.3652 | 2.8485 | 0.4509 |
| 350 | −51.02 | 93.97 | 4.8074 | 2.8872 | 0.4570 |
| 400 | −72.59 | 106.47 | 5.1947 | 2.9128 | 0.4610 |
| 450 | −95.72 | 119.06 | 5.5389 | 2.9307 | 0.4639 |
| 500 | −120.27 | 131.72 | 5.8484 | 2.9436 | 0.4659 |
| 600 | −173.05 | 157.17 | 6.3867 | 2.9606 | 0.4686 |
| 700 | −230.11 | 182.73 | 6.8440 | 2.9710 | 0.4702 |
| 800 | −290.84 | 208.36 | 7.2411 | 2.9777 | 0.4713 |
| 900 | −354.78 | 234.04 | 7.5921 | 2.9824 | 0.4720 |
| 1000 | −421.58 | 259.76 | 7.9066 | 2.9857 | 0.4726 |

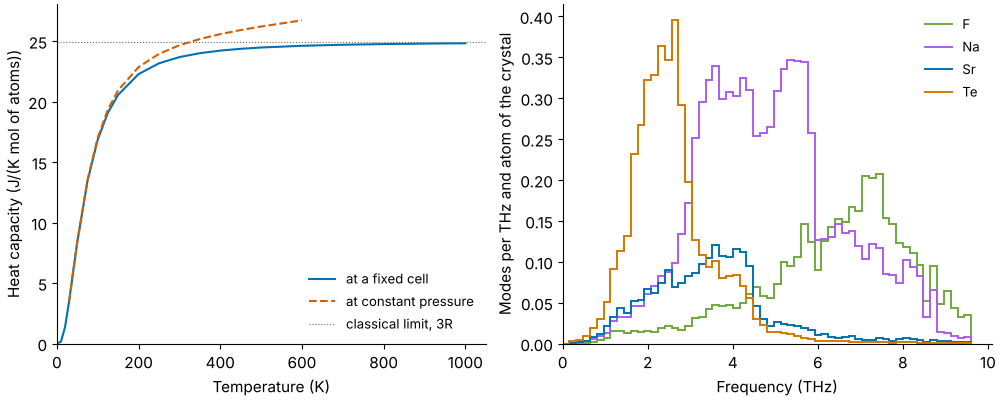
The lattice's heat capacity in S40 (left), and the density of the phonons from which it comes, divided among the elements by their shares of each mode's kinetic energy (right). The curve at constant pressure ends before the strain from warming passes 1.7% in the mean or 3% in one direction.

#### Stiffness

The cell was strained by ±0.6% in each of the six Voigt directions, with shears as engineering strains, and its atoms were relaxed each time. x, y and z are the Cartesian axes in which the conventional cell's unit vectors are a = (1.000, 0.000, 0.000), b = (0.003, 1.000, 0.000), c = (0.006, 0.264, 0.964). Stresses are in GPa, and positive in tension.

| Strain | xx | yy | zz | yz | xz | xy | Energy (meV/atom) | Largest shift (Å) |
| --- | --- | --- | --- | --- | --- | --- | --- | --- |
| +xx | 0.378 | 0.134 | 0.113 | 0.000 | −0.006 | 0.000 | 0.160 | 0.022 |
| −xx | −0.398 | −0.141 | −0.116 | 0.000 | 0.007 | 0.002 | 0.165 | 0.025 |
| +yy | 0.135 | 0.367 | 0.118 | −0.008 | −0.002 | 0.001 | 0.156 | 0.037 |
| −yy | −0.140 | −0.386 | −0.123 | 0.009 | 0.002 | −0.001 | 0.161 | 0.035 |
| +zz | 0.112 | 0.119 | 0.369 | −0.003 | −0.003 | −0.002 | 0.156 | 0.025 |
| −zz | −0.117 | −0.123 | −0.389 | 0.003 | 0.004 | 0.002 | 0.162 | 0.023 |
| +yz | 0.000 | −0.009 | −0.004 | 0.122 | 0.001 | 0.000 | 0.052 | 0.007 |
| −yz | −0.001 | 0.008 | 0.002 | −0.121 | −0.001 | 0.000 | 0.052 | 0.008 |
| +xz | −0.008 | −0.002 | −0.004 | 0.001 | 0.123 | −0.004 | 0.053 | 0.018 |
| −xz | 0.006 | 0.001 | 0.003 | −0.001 | −0.119 | 0.006 | 0.052 | 0.025 |
| +xy | −0.005 | −0.001 | −0.003 | −0.001 | −0.005 | 0.125 | 0.053 | 0.025 |
| −xy | −0.003 | −0.003 | 0.001 | −0.001 | 0.005 | −0.125 | 0.053 | 0.025 |

Each column of the stiffness is the difference between two such stresses over 0.012. So C₁₁ = (0.378 − (−0.398))/0.012 = 64.6 GPa. Making the matrix symmetric and giving it the relaxed structure's symmetry changes no entry by more than 0.1 GPa.

| C (GPa) | xx | yy | zz | yz | xz | xy |
| --- | --- | --- | --- | --- | --- | --- |
| xx | 64.6 | 22.9 | 19.1 | 0.1 | −1.1 | −0.1 |
| yy | 22.9 | 62.7 | 20.2 | −1.4 | −0.3 | 0.1 |
| zz | 19.1 | 20.2 | 63.2 | −0.5 | −0.5 | −0.3 |
| yz | 0.1 | −1.4 | −0.5 | 20.2 | 0.2 | 0.0 |
| xz | −1.1 | −0.3 | −0.5 | 0.2 | 20.2 | −0.8 |
| xy | −0.1 | 0.1 | −0.3 | 0.0 | −0.8 | 20.8 |

Its least eigenvalue is 19.6 GPa, so it resists every strain. Its inverse is the compliance S, and one over the sum of S's upper left nine entries is the static bulk modulus under even pressure, 34.9 GPa.

#### Grüneisen parameters

The force constants were calculated again in each of the twelve strained cells. A mode with eigenvector e and angular frequency ω then has γᵢ = −⟨e|∂D/∂εᵢ|e⟩/(2ω²) = −∂ln ω/∂εᵢ, where D is the dynamical matrix, and its volume parameter is the mean of γ along x, y and z. The optical modes at Γ are these. Modes within 0.005 THz share their mean. No separate long-range electric term is added to the phonons, so the splitting of longitudinal from transverse optical modes is missing at Γ and rough near it.

| Mode | THz | Mostly | γ xx | γ yy | γ zz | γ volume |
| --- | --- | --- | --- | --- | --- | --- |
| 4 | 0.96 | Te 49% | 12.28 | 5.58 | 1.27 | 6.38 |
| 5 | 1.10 | Te 64% | −0.05 | 1.58 | 0.99 | 0.84 |
| 6 | 1.14 | Te 59% | 4.97 | 2.14 | 1.33 | 2.81 |
| 7 | 1.17 | Te 57% | 0.65 | 0.30 | 0.39 | 0.45 |
| 8 | 1.22 | Te 59% | 3.91 | 1.66 | 1.53 | 2.36 |
| 9 | 1.33 | Te 61% | −0.41 | 2.45 | 3.25 | 1.76 |
| 10 | 1.46 | Te 54% | 0.27 | 1.49 | 1.67 | 1.14 |
| 11 | 1.56 | Te 66% | 0.79 | 1.41 | 0.44 | 0.88 |
| 12 | 1.58 | Te 61% | 1.88 | 1.88 | 1.45 | 1.74 |
| 13 | 1.61 | Sr 48% | 5.38 | 4.42 | 0.28 | 3.36 |
| 14 | 1.71 | Te 70% | 0.74 | 1.91 | 1.72 | 1.46 |
| 15 | 1.72 | Te 77% | 2.49 | 1.45 | 1.34 | 1.76 |
| 16 | 1.74 | Te 73% | 0.85 | 1.35 | 1.36 | 1.19 |
| 17 | 1.80 | Te 80% | 1.73 | 1.20 | 0.98 | 1.30 |
| 18 | 1.85 | Te 78% | 1.11 | 1.74 | 1.84 | 1.56 |
| 19 | 1.87 | Te 82% | 2.10 | 1.28 | 1.55 | 1.64 |
| 20 | 1.94 | Te 83% | 2.20 | 1.63 | 1.67 | 1.84 |
| 21 | 1.95 | Te 57% | −0.15 | 3.02 | 2.59 | 1.82 |
| 22 | 2.01 | Te 62% | 0.31 | 2.48 | 2.46 | 1.75 |
| 23 | 2.08 | Te 72% | 1.03 | 1.03 | 2.41 | 1.49 |
| 24 | 2.14 | Te 54% | 0.73 | 1.90 | 2.40 | 1.68 |
| 25 | 2.18 | Te 78% | 0.74 | 2.97 | 1.39 | 1.70 |
| 26 | 2.23 | Te 57% | 0.45 | 1.15 | 2.28 | 1.29 |
| 27 | 2.26 | Te 74% | 2.89 | 1.96 | 0.83 | 1.89 |
| 28 | 2.29 | Te 67% | 1.02 | 1.84 | 1.61 | 1.49 |
| 29 | 2.37 | Te 58% | 1.43 | 1.50 | 1.53 | 1.49 |
| 30 | 2.38 | Te 66% | 1.17 | 1.49 | 1.67 | 1.44 |
| 31 | 2.39 | Te 48% | 1.78 | 1.74 | 1.03 | 1.51 |
| 32 | 2.41 | Te 67% | 1.57 | 1.58 | 1.54 | 1.56 |
| 33 | 2.49 | Te 57% | 0.18 | 3.20 | 1.41 | 1.59 |
| 34 | 2.55 | Te 62% | 1.10 | 2.83 | 0.49 | 1.47 |
| 35 | 2.59 | Te 73% | 0.76 | 3.02 | 1.07 | 1.61 |
| 36 | 2.63 | Te 78% | 0.77 | 1.73 | 2.04 | 1.51 |
| 37 | 2.66 | Te 83% | 0.77 | 1.69 | 1.50 | 1.32 |
| 38 | 2.71 | Te 74% | 0.44 | 1.34 | 1.24 | 1.00 |
| 39 | 2.85 | Te 48% | 1.46 | 1.34 | 1.90 | 1.57 |
| 40 | 2.90 | Te 64% | 0.93 | 1.98 | 0.86 | 1.26 |
| 41 | 2.94 | Te 53% | 1.29 | 1.97 | 1.57 | 1.61 |
| 42 | 2.96 | Na 63% | 0.49 | 2.29 | 3.22 | 2.00 |
| 43 | 3.05 | Na 54% | 2.53 | 2.16 | 1.22 | 1.97 |
| 44 | 3.07 | Te 39% | 1.26 | 1.45 | 1.76 | 1.49 |
| 45 | 3.08 | Te 40% | 1.58 | 1.82 | 1.17 | 1.52 |
| 46 | 3.11 | Na 60% | 0.71 | 2.34 | 2.10 | 1.72 |
| 47 | 3.14 | Te 33% | 1.15 | 2.54 | 2.44 | 2.05 |
| 48 | 3.19 | Na 45% | 1.65 | 1.38 | 1.01 | 1.35 |
| 49 | 3.23 | Na 40% | 2.34 | 1.39 | 1.46 | 1.73 |
| 50 | 3.27 | Na 59% | 2.66 | 1.14 | 2.25 | 2.01 |
| 51 | 3.32 | Na 54% | 1.10 | 1.91 | 2.68 | 1.90 |
| 52 | 3.36 | Na 67% | 2.26 | 1.52 | 1.83 | 1.87 |
| 53 | 3.38 | Na 54% | 2.07 | 1.55 | 1.57 | 1.73 |
| 54 | 3.38 | Na 58% | 2.07 | 1.55 | 1.57 | 1.73 |
| 55 | 3.42 | Na 54% | 1.94 | 1.50 | 1.87 | 1.77 |
| 56 | 3.46 | Na 38% | 1.79 | 1.22 | 2.25 | 1.76 |
| 57 | 3.47 | Na 75% | 0.59 | 2.11 | 3.24 | 1.98 |
| 58 | 3.53 | Na 63% | 0.70 | 2.59 | 2.54 | 1.94 |
| 59 | 3.56 | Na 66% | 1.98 | 1.91 | 1.81 | 1.90 |
| 60 | 3.58 | Na 48% | 1.42 | 1.63 | 0.90 | 1.32 |
| 61 | 3.60 | Na 43% | 1.65 | 1.82 | 1.97 | 1.81 |
| 62 | 3.63 | Na 48% | 1.60 | 2.05 | 1.82 | 1.83 |
| 63 | 3.65 | Na 50% | 1.52 | 1.86 | 2.16 | 1.85 |
| 64 | 3.68 | Na 39% | 1.03 | 1.74 | 2.34 | 1.70 |
| 65 | 3.74 | Na 62% | 1.11 | 1.81 | 1.98 | 1.63 |
| 66 | 3.78 | Na 60% | 1.16 | 1.26 | 2.49 | 1.64 |
| 67 | 3.81 | Na 43% | 2.42 | 1.94 | 0.85 | 1.74 |
| 68 | 3.84 | Na 41% | 1.60 | 1.33 | 1.40 | 1.44 |
| 69 | 3.85 | Na 66% | 0.63 | 2.34 | 2.88 | 1.95 |
| 70 | 3.90 | Na 44% | 1.98 | 1.77 | 1.53 | 1.76 |
| 71 | 3.92 | Na 74% | 2.04 | 1.26 | 1.66 | 1.66 |
| 72 | 3.96 | Na 61% | 1.86 | 1.05 | 1.74 | 1.55 |
| 73 | 3.98 | Na 39% | 2.38 | 1.77 | 0.76 | 1.64 |
| 74 | 3.99 | Na 73% | 1.54 | 2.36 | 1.61 | 1.84 |
| 75 | 4.03 | Na 60% | 1.83 | 1.20 | 1.91 | 1.65 |
| 76 | 4.06 | Na 60% | 1.82 | 1.17 | 1.50 | 1.49 |
| 77 | 4.07 | Na 74% | 1.32 | 2.08 | 1.34 | 1.58 |
| 78 | 4.11 | Na 70% | 1.93 | 1.62 | 0.90 | 1.48 |
| 79 | 4.12 | Na 63% | 1.81 | 1.36 | 1.08 | 1.42 |
| 80 | 4.13 | Na 70% | 1.46 | 1.69 | 1.66 | 1.60 |
| 81 | 4.18 | Na 59% | 1.12 | 1.53 | 2.05 | 1.57 |
| 82 | 4.21 | Na 61% | 1.86 | 0.98 | 1.47 | 1.44 |
| 83 | 4.26 | Na 53% | 1.24 | 2.11 | 1.57 | 1.64 |
| 84 | 4.28 | Na 73% | 1.43 | 1.54 | 2.44 | 1.80 |
| 85 | 4.30 | Na 87% | 2.50 | 0.53 | 2.24 | 1.76 |
| 86 | 4.31 | Na 89% | 2.64 | 0.78 | 1.51 | 1.64 |
| 87 | 4.34 | Na 71% | 1.22 | 1.51 | 3.24 | 1.99 |
| 88 | 4.37 | Na 45% | 0.98 | 1.16 | 2.13 | 1.43 |
| 89 | 4.41 | Na 63% | 1.43 | 1.93 | 1.40 | 1.58 |
| 90 | 4.44 | Na 69% | 1.06 | 1.91 | 2.45 | 1.81 |
| 91 | 4.51 | Na 42% | 1.26 | 1.84 | 1.42 | 1.50 |
| 92 | 4.54 | Na 81% | 0.87 | 2.03 | 1.76 | 1.55 |
| 93 | 4.59 | Na 76% | 1.62 | 2.16 | 0.56 | 1.45 |
| 94 | 4.60 | Na 59% | 1.29 | 2.23 | 1.07 | 1.53 |
| 95 | 4.62 | Na 72% | 1.81 | 1.83 | 1.02 | 1.55 |
| 96 | 4.63 | Na 67% | 1.12 | 2.07 | 2.18 | 1.79 |
| 97 | 4.74 | Na 43% | 0.99 | 2.72 | 1.32 | 1.68 |
| 98 | 4.90 | Na 70% | 0.63 | 1.79 | 2.34 | 1.59 |
| 99 | 4.95 | Na 60% | 0.97 | 1.24 | −0.10 | 0.71 |
| 100 | 4.99 | Na 65% | 1.07 | 1.15 | 1.16 | 1.12 |
| 101 | 5.09 | Na 67% | 0.81 | 1.62 | 1.74 | 1.39 |
| 102 | 5.16 | Na 60% | 0.99 | 1.98 | 1.27 | 1.41 |
| 103 | 5.20 | Na 55% | 0.95 | 0.53 | 0.36 | 0.61 |
| 104 | 5.27 | F 62% | 4.76 | 3.76 | −1.97 | 2.19 |
| 105 | 5.29 | Na 70% | 1.11 | 1.89 | 1.92 | 1.64 |
| 106 | 5.33 | Na 69% | 0.82 | 1.09 | 1.93 | 1.28 |
| 107 | 5.34 | Na 69% | 1.04 | 1.15 | 1.15 | 1.11 |
| 108 | 5.39 | Na 75% | 0.58 | 1.69 | 2.81 | 1.69 |
| 109 | 5.41 | Na 73% | 1.14 | 0.93 | 0.55 | 0.87 |
| 110 | 5.51 | Na 68% | 0.74 | 1.32 | 2.21 | 1.42 |
| 111 | 5.59 | Na 61% | 0.70 | 1.29 | 1.73 | 1.24 |
| 112 | 5.64 | Na 68% | 0.84 | 0.96 | 1.34 | 1.05 |
| 113 | 5.69 | Na 74% | 0.73 | 0.78 | 0.71 | 0.74 |
| 114 | 5.69 | Na 73% | 0.73 | 0.78 | 0.71 | 0.74 |
| 115 | 5.69 | Na 74% | 0.51 | 1.07 | 1.30 | 0.96 |
| 116 | 5.76 | Na 47% | 0.49 | 0.98 | 2.01 | 1.16 |
| 117 | 5.80 | Na 67% | 0.99 | 0.82 | 0.31 | 0.71 |
| 118 | 5.87 | Na 57% | 1.51 | 1.17 | −0.04 | 0.88 |
| 119 | 5.88 | Na 72% | 0.48 | 0.99 | 1.12 | 0.86 |
| 120 | 5.95 | Na 70% | 0.73 | 0.79 | 1.03 | 0.85 |
| 121 | 5.95 | Na 67% | 0.73 | 0.79 | 1.03 | 0.85 |
| 122 | 5.99 | Na 59% | 0.96 | 0.98 | 2.01 | 1.32 |
| 123 | 6.04 | Na 53% | 0.46 | 0.91 | 1.66 | 1.01 |
| 124 | 6.13 | Na 77% | 0.53 | 1.17 | 2.56 | 1.42 |
| 125 | 6.25 | Na 53% | 0.64 | 2.38 | 1.77 | 1.60 |
| 126 | 6.30 | Na 64% | 0.76 | 0.90 | 3.98 | 1.88 |
| 127 | 6.31 | Na 70% | 2.87 | 3.26 | −0.05 | 2.03 |
| 128 | 6.34 | Na 70% | 2.21 | 2.32 | 0.42 | 1.65 |
| 129 | 6.35 | Na 64% | 0.91 | 2.44 | 1.50 | 1.61 |
| 130 | 6.53 | Na 61% | 0.93 | 3.25 | 2.21 | 2.13 |
| 131 | 6.56 | Na 70% | 0.55 | 3.07 | 0.99 | 1.53 |
| 132 | 6.67 | F 61% | 0.14 | 2.02 | 3.02 | 1.73 |
| 133 | 6.77 | F 48% | 0.51 | 2.49 | 1.53 | 1.51 |
| 134 | 6.81 | F 86% | 3.76 | 2.15 | 2.02 | 2.64 |
| 135 | 6.86 | Na 61% | 0.45 | 1.78 | 1.64 | 1.29 |
| 136 | 6.87 | F 56% | 1.16 | 1.59 | 2.26 | 1.67 |
| 137 | 6.99 | Na 52% | 0.41 | 1.67 | 1.90 | 1.33 |
| 138 | 7.07 | Na 55% | 0.37 | 4.73 | 0.94 | 2.01 |
| 139 | 7.17 | F 55% | 0.16 | 1.99 | 1.56 | 1.24 |
| 140 | 7.29 | F 58% | −0.14 | 0.89 | 4.77 | 1.84 |
| 141 | 7.34 | F 58% | 0.07 | 4.13 | 1.51 | 1.90 |
| 142 | 7.41 | F 57% | 7.44 | 0.42 | 0.45 | 2.77 |
| 143 | 7.46 | F 55% | 0.20 | 1.53 | 3.21 | 1.65 |
| 144 | 7.53 | F 60% | 0.44 | 1.02 | 3.58 | 1.68 |
| 145 | 7.66 | F 61% | 0.05 | 1.92 | 1.19 | 1.06 |
| 146 | 7.75 | F 61% | 7.74 | 0.11 | 0.26 | 2.70 |
| 147 | 7.79 | F 62% | 7.27 | 0.19 | 0.40 | 2.62 |
| 148 | 7.80 | F 60% | 7.56 | 0.13 | 0.25 | 2.65 |
| 149 | 7.81 | F 60% | 7.63 | 0.14 | 0.17 | 2.65 |
| 150 | 7.83 | F 60% | 7.65 | 0.11 | 0.12 | 2.63 |
| 151 | 7.84 | F 59% | 7.56 | 0.08 | 0.09 | 2.58 |
| 152 | 7.89 | F 56% | 0.34 | 1.38 | 2.62 | 1.45 |
| 153 | 7.93 | F 62% | 0.15 | 3.63 | 0.94 | 1.57 |
| 154 | 8.03 | F 64% | 0.32 | 2.18 | 1.23 | 1.25 |
| 155 | 8.10 | F 82% | 0.97 | 3.43 | 1.92 | 2.10 |
| 156 | 8.30 | F 67% | 0.38 | 1.84 | 1.52 | 1.25 |
| 157 | 8.54 | F 71% | 0.51 | 1.44 | 1.60 | 1.18 |
| 158 | 8.59 | F 61% | 0.34 | 2.28 | 1.47 | 1.37 |
| 159 | 8.78 | F 58% | 0.38 | 0.33 | 2.74 | 1.15 |
| 160 | 9.28 | F 71% | 0.56 | 1.04 | 1.68 | 1.09 |
| 161 | 9.54 | F 83% | 1.00 | 2.53 | 1.09 | 1.54 |
| 162 | 9.56 | F 75% | 0.44 | 1.39 | 1.25 | 1.03 |

Over the whole mesh, with the branches numbered by frequency at each wave vector:

| Branch | Range (THz) | Mean γ | Its standard deviation | Heat capacity at 300 K (k) | Mostly |
| --- | --- | --- | --- | --- | --- |
| 1 | 0.21 to 1.28 | −0.18 | 3.17 | 0.998 | Te 52% |
| 2 | 0.22 to 1.41 | 2.81 | 1.75 | 0.997 | Te 51% |
| 3 | 0.39 to 1.64 | 2.19 | 0.90 | 0.996 | Te 56% |
| 4 | 0.75 to 1.67 | 1.94 | 0.81 | 0.996 | Te 67% |
| 5 | 0.82 to 1.77 | 1.76 | 0.75 | 0.996 | Te 64% |
| 6 | 1.00 to 1.85 | 1.88 | 1.33 | 0.995 | Te 63% |
| 7 | 1.16 to 1.92 | 1.79 | 0.80 | 0.995 | Te 64% |
| 8 | 1.23 to 1.96 | 1.47 | 0.40 | 0.994 | Te 67% |
| 9 | 1.28 to 2.00 | 1.55 | 0.33 | 0.994 | Te 69% |
| 10 | 1.37 to 2.03 | 1.51 | 0.28 | 0.994 | Te 67% |
| 11 | 1.42 to 2.06 | 1.40 | 0.23 | 0.993 | Te 66% |
| 12 | 1.52 to 2.08 | 1.49 | 0.48 | 0.993 | Te 63% |
| 13 | 1.60 to 2.12 | 1.56 | 0.42 | 0.992 | Te 65% |
| 14 | 1.63 to 2.15 | 1.63 | 0.33 | 0.992 | Te 65% |
| 15 | 1.66 to 2.20 | 1.56 | 0.29 | 0.992 | Te 67% |
| 16 | 1.71 to 2.24 | 1.65 | 0.32 | 0.991 | Te 66% |
| 17 | 1.75 to 2.31 | 1.63 | 0.28 | 0.991 | Te 66% |
| 18 | 1.79 to 2.32 | 1.52 | 0.17 | 0.991 | Te 69% |
| 19 | 1.83 to 2.34 | 1.52 | 0.15 | 0.990 | Te 70% |
| 20 | 1.87 to 2.36 | 1.55 | 0.14 | 0.990 | Te 68% |
| 21 | 1.90 to 2.40 | 1.55 | 0.13 | 0.990 | Te 71% |
| 22 | 1.99 to 2.42 | 1.50 | 0.15 | 0.989 | Te 71% |
| 23 | 2.03 to 2.44 | 1.59 | 0.13 | 0.989 | Te 70% |
| 24 | 2.08 to 2.46 | 1.57 | 0.16 | 0.989 | Te 66% |
| 25 | 2.10 to 2.49 | 1.61 | 0.14 | 0.988 | Te 66% |
| 26 | 2.19 to 2.51 | 1.62 | 0.14 | 0.988 | Te 65% |
| 27 | 2.25 to 2.54 | 1.60 | 0.13 | 0.988 | Te 68% |
| 28 | 2.28 to 2.58 | 1.55 | 0.12 | 0.987 | Te 68% |
| 29 | 2.35 to 2.60 | 1.56 | 0.16 | 0.987 | Te 65% |
| 30 | 2.36 to 2.63 | 1.54 | 0.12 | 0.987 | Te 64% |
| 31 | 2.39 to 2.65 | 1.52 | 0.12 | 0.986 | Te 64% |
| 32 | 2.42 to 2.66 | 1.52 | 0.11 | 0.986 | Te 68% |
| 33 | 2.45 to 2.68 | 1.53 | 0.14 | 0.986 | Te 68% |
| 34 | 2.52 to 2.70 | 1.54 | 0.14 | 0.985 | Te 66% |
| 35 | 2.55 to 2.73 | 1.53 | 0.14 | 0.985 | Te 67% |
| 36 | 2.60 to 2.76 | 1.55 | 0.14 | 0.985 | Te 66% |
| 37 | 2.66 to 2.81 | 1.59 | 0.18 | 0.984 | Te 59% |
| 38 | 2.72 to 2.84 | 1.59 | 0.20 | 0.984 | Te 59% |
| 39 | 2.78 to 2.85 | 1.60 | 0.20 | 0.983 | Te 57% |
| 40 | 2.81 to 2.92 | 1.66 | 0.22 | 0.983 | Te 53% |
| 41 | 2.85 to 2.95 | 1.69 | 0.18 | 0.982 | Te 50% |
| 42 | 2.88 to 3.01 | 1.79 | 0.16 | 0.982 | Na 42% |
| 43 | 2.91 to 3.05 | 1.72 | 0.16 | 0.981 | Na 39% |
| 44 | 2.95 to 3.08 | 1.69 | 0.18 | 0.981 | Na 38% |
| 45 | 2.98 to 3.12 | 1.74 | 0.20 | 0.980 | Na 44% |
| 46 | 3.02 to 3.15 | 1.83 | 0.18 | 0.980 | Na 50% |
| 47 | 3.08 to 3.18 | 1.88 | 0.22 | 0.979 | Na 51% |
| 48 | 3.12 to 3.21 | 1.92 | 0.17 | 0.979 | Na 51% |
| 49 | 3.16 to 3.25 | 1.94 | 0.14 | 0.978 | Na 49% |
| 50 | 3.18 to 3.31 | 1.93 | 0.14 | 0.978 | Na 50% |
| 51 | 3.23 to 3.35 | 1.93 | 0.13 | 0.977 | Na 55% |
| 52 | 3.24 to 3.38 | 1.97 | 0.12 | 0.977 | Na 61% |
| 53 | 3.27 to 3.40 | 1.95 | 0.15 | 0.976 | Na 59% |
| 54 | 3.30 to 3.44 | 1.94 | 0.15 | 0.976 | Na 59% |
| 55 | 3.33 to 3.47 | 1.88 | 0.12 | 0.976 | Na 56% |
| 56 | 3.36 to 3.51 | 1.90 | 0.15 | 0.975 | Na 56% |
| 57 | 3.40 to 3.54 | 1.92 | 0.13 | 0.975 | Na 56% |
| 58 | 3.41 to 3.56 | 1.92 | 0.14 | 0.974 | Na 59% |
| 59 | 3.47 to 3.60 | 1.91 | 0.15 | 0.974 | Na 57% |
| 60 | 3.51 to 3.63 | 1.89 | 0.15 | 0.973 | Na 55% |
| 61 | 3.55 to 3.66 | 1.88 | 0.10 | 0.973 | Na 56% |
| 62 | 3.57 to 3.67 | 1.83 | 0.10 | 0.972 | Na 55% |
| 63 | 3.61 to 3.70 | 1.83 | 0.11 | 0.972 | Na 55% |
| 64 | 3.63 to 3.73 | 1.79 | 0.09 | 0.972 | Na 58% |
| 65 | 3.66 to 3.76 | 1.79 | 0.09 | 0.971 | Na 57% |
| 66 | 3.71 to 3.80 | 1.78 | 0.10 | 0.970 | Na 56% |
| 67 | 3.75 to 3.84 | 1.79 | 0.09 | 0.970 | Na 55% |
| 68 | 3.79 to 3.86 | 1.81 | 0.10 | 0.969 | Na 57% |
| 69 | 3.83 to 3.91 | 1.82 | 0.10 | 0.969 | Na 57% |
| 70 | 3.86 to 3.96 | 1.74 | 0.07 | 0.968 | Na 59% |
| 71 | 3.89 to 4.00 | 1.73 | 0.09 | 0.968 | Na 55% |
| 72 | 3.92 to 4.07 | 1.75 | 0.10 | 0.967 | Na 55% |
| 73 | 3.94 to 4.10 | 1.76 | 0.08 | 0.966 | Na 56% |
| 74 | 3.98 to 4.16 | 1.74 | 0.11 | 0.966 | Na 56% |
| 75 | 4.01 to 4.18 | 1.74 | 0.12 | 0.965 | Na 51% |
| 76 | 4.03 to 4.21 | 1.74 | 0.14 | 0.965 | Na 53% |
| 77 | 4.06 to 4.24 | 1.72 | 0.13 | 0.964 | Na 58% |
| 78 | 4.08 to 4.27 | 1.71 | 0.09 | 0.964 | Na 59% |
| 79 | 4.11 to 4.30 | 1.70 | 0.09 | 0.963 | Na 58% |
| 80 | 4.14 to 4.32 | 1.70 | 0.10 | 0.963 | Na 60% |
| 81 | 4.17 to 4.36 | 1.66 | 0.13 | 0.962 | Na 58% |
| 82 | 4.20 to 4.39 | 1.65 | 0.11 | 0.961 | Na 59% |
| 83 | 4.24 to 4.43 | 1.66 | 0.12 | 0.961 | Na 59% |
| 84 | 4.27 to 4.45 | 1.66 | 0.10 | 0.960 | Na 59% |
| 85 | 4.30 to 4.57 | 1.62 | 0.12 | 0.959 | Na 59% |
| 86 | 4.32 to 4.60 | 1.62 | 0.11 | 0.959 | Na 58% |
| 87 | 4.35 to 4.65 | 1.59 | 0.12 | 0.958 | Na 61% |
| 88 | 4.39 to 4.68 | 1.62 | 0.08 | 0.957 | Na 63% |
| 89 | 4.41 to 4.71 | 1.59 | 0.09 | 0.957 | Na 67% |
| 90 | 4.45 to 4.73 | 1.58 | 0.10 | 0.956 | Na 68% |
| 91 | 4.47 to 4.78 | 1.58 | 0.12 | 0.955 | Na 70% |
| 92 | 4.54 to 4.84 | 1.54 | 0.08 | 0.954 | Na 71% |
| 93 | 4.57 to 4.90 | 1.55 | 0.08 | 0.953 | Na 71% |
| 94 | 4.61 to 4.93 | 1.51 | 0.09 | 0.952 | Na 74% |
| 95 | 4.63 to 5.00 | 1.67 | 0.31 | 0.951 | Na 75% |
| 96 | 4.68 to 5.02 | 1.60 | 0.21 | 0.950 | Na 73% |
| 97 | 4.74 to 5.07 | 1.52 | 0.18 | 0.949 | Na 74% |
| 98 | 4.83 to 5.12 | 1.42 | 0.18 | 0.948 | Na 74% |
| 99 | 4.86 to 5.15 | 1.43 | 0.20 | 0.948 | Na 73% |
| 100 | 4.99 to 5.19 | 1.39 | 0.19 | 0.947 | Na 69% |
| 101 | 5.03 to 5.21 | 1.49 | 0.10 | 0.946 | Na 72% |
| 102 | 5.10 to 5.25 | 1.47 | 0.12 | 0.945 | Na 72% |
| 103 | 5.13 to 5.28 | 1.35 | 0.25 | 0.944 | Na 72% |
| 104 | 5.18 to 5.31 | 1.41 | 0.21 | 0.943 | Na 71% |
| 105 | 5.21 to 5.35 | 1.41 | 0.18 | 0.942 | Na 71% |
| 106 | 5.24 to 5.39 | 1.41 | 0.17 | 0.941 | Na 71% |
| 107 | 5.31 to 5.44 | 1.45 | 0.17 | 0.941 | Na 70% |
| 108 | 5.37 to 5.47 | 1.37 | 0.13 | 0.940 | Na 73% |
| 109 | 5.41 to 5.52 | 1.33 | 0.14 | 0.939 | Na 75% |
| 110 | 5.44 to 5.57 | 1.24 | 0.22 | 0.938 | Na 73% |
| 111 | 5.48 to 5.63 | 1.25 | 0.12 | 0.937 | Na 69% |
| 112 | 5.51 to 5.66 | 1.18 | 0.20 | 0.936 | Na 69% |
| 113 | 5.54 to 5.72 | 1.16 | 0.17 | 0.935 | Na 69% |
| 114 | 5.57 to 5.74 | 1.13 | 0.15 | 0.935 | Na 68% |
| 115 | 5.61 to 5.77 | 1.10 | 0.19 | 0.934 | Na 70% |
| 116 | 5.63 to 5.80 | 1.13 | 0.18 | 0.933 | Na 67% |
| 117 | 5.65 to 5.82 | 1.17 | 0.23 | 0.932 | Na 63% |
| 118 | 5.69 to 5.87 | 1.10 | 0.23 | 0.931 | Na 63% |
| 119 | 5.76 to 5.91 | 1.09 | 0.16 | 0.931 | Na 64% |
| 120 | 5.79 to 6.00 | 1.14 | 0.22 | 0.929 | Na 66% |
| 121 | 5.85 to 6.08 | 1.23 | 0.22 | 0.928 | Na 58% |
| 122 | 5.90 to 6.13 | 1.37 | 0.18 | 0.926 | Na 51% |
| 123 | 6.03 to 6.16 | 1.48 | 0.20 | 0.924 | Na 51% |
| 124 | 6.10 to 6.24 | 1.63 | 0.20 | 0.923 | F 48% |
| 125 | 6.19 to 6.31 | 1.61 | 0.14 | 0.921 | F 49% |
| 126 | 6.24 to 6.41 | 1.70 | 0.15 | 0.919 | F 53% |
| 127 | 6.28 to 6.46 | 1.62 | 0.13 | 0.918 | Na 49% |
| 128 | 6.35 to 6.50 | 1.69 | 0.14 | 0.916 | F 53% |
| 129 | 6.38 to 6.56 | 1.70 | 0.20 | 0.915 | F 49% |
| 130 | 6.49 to 6.63 | 1.83 | 0.24 | 0.913 | Na 49% |
| 131 | 6.54 to 6.67 | 1.61 | 0.18 | 0.912 | F 50% |
| 132 | 6.60 to 6.73 | 1.68 | 0.15 | 0.910 | F 50% |
| 133 | 6.64 to 6.81 | 1.68 | 0.16 | 0.909 | F 52% |
| 134 | 6.73 to 6.85 | 1.60 | 0.25 | 0.907 | Na 49% |
| 135 | 6.79 to 6.88 | 1.80 | 0.38 | 0.906 | F 59% |
| 136 | 6.88 to 6.97 | 1.68 | 0.17 | 0.904 | F 55% |
| 137 | 6.92 to 7.05 | 1.59 | 0.16 | 0.902 | F 60% |
| 138 | 6.98 to 7.21 | 1.66 | 0.25 | 0.900 | F 55% |
| 139 | 7.02 to 7.28 | 1.69 | 0.14 | 0.898 | F 63% |
| 140 | 7.10 to 7.33 | 1.85 | 0.10 | 0.897 | F 66% |
| 141 | 7.14 to 7.41 | 1.88 | 0.19 | 0.895 | F 62% |
| 142 | 7.18 to 7.45 | 1.90 | 0.27 | 0.894 | F 59% |
| 143 | 7.23 to 7.53 | 1.91 | 0.21 | 0.893 | F 62% |
| 144 | 7.28 to 7.63 | 1.79 | 0.21 | 0.891 | F 63% |
| 145 | 7.34 to 7.74 | 1.71 | 0.33 | 0.889 | F 65% |
| 146 | 7.38 to 7.76 | 1.80 | 0.36 | 0.888 | F 67% |
| 147 | 7.42 to 7.78 | 1.77 | 0.39 | 0.887 | F 62% |
| 148 | 7.49 to 7.80 | 1.76 | 0.33 | 0.885 | F 62% |
| 149 | 7.58 to 7.83 | 1.83 | 0.34 | 0.883 | F 61% |
| 150 | 7.64 to 7.87 | 1.82 | 0.31 | 0.881 | F 60% |
| 151 | 7.74 to 8.02 | 1.73 | 0.36 | 0.878 | F 64% |
| 152 | 7.88 to 8.07 | 1.75 | 0.16 | 0.875 | F 60% |
| 153 | 7.94 to 8.12 | 1.69 | 0.24 | 0.873 | F 51% |
| 154 | 8.03 to 8.23 | 1.64 | 0.18 | 0.870 | F 50% |
| 155 | 8.09 to 8.30 | 1.64 | 0.21 | 0.868 | F 52% |
| 156 | 8.23 to 8.40 | 1.59 | 0.21 | 0.865 | F 54% |
| 157 | 8.30 to 8.53 | 1.50 | 0.16 | 0.862 | F 50% |
| 158 | 8.41 to 8.75 | 1.45 | 0.12 | 0.858 | F 58% |
| 159 | 8.59 to 9.12 | 1.49 | 0.11 | 0.852 | F 55% |
| 160 | 8.64 to 9.47 | 1.35 | 0.15 | 0.846 | F 69% |
| 161 | 8.77 to 9.53 | 1.48 | 0.10 | 0.841 | F 72% |
| 162 | 8.96 to 9.60 | 1.56 | 0.25 | 0.837 | F 83% |

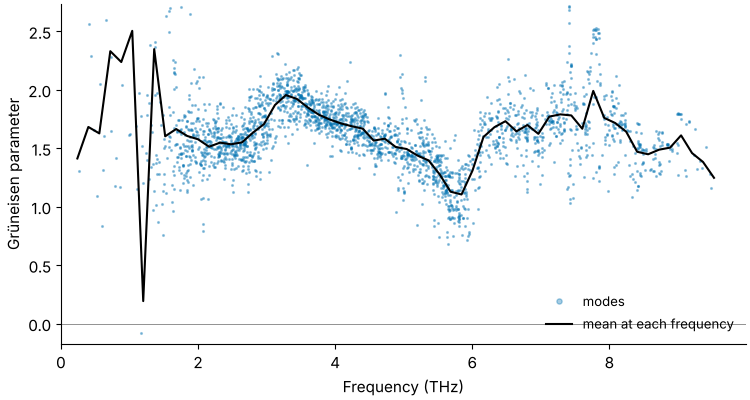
The volume Grüneisen parameters of 2,500 modes of S40 picked at random from the mesh, of which 22 lie outside the plot. A positive one softens as the crystal swells. Modes with a negative one hold 0.3% of the heat capacity at 300 K.

#### Expansion to first order

Warming at a fixed cell builds up a thermal pressure, positive in compression, whose slope with temperature is Σ c·γᵢ/V over the modes, where c is a mode's heat capacity. Letting the cell yield turns that into α = S·Σ c·γ/V. At 300 K, Cv = 2.8485 k per atom and V = 22.252 Å³ per atom, so Cv/V = 1.7673 MPa/K.

| Direction | γ, weighted by heat capacity | Thermal pressure's slope (MPa/K) | α (10⁻⁶/K) |
| --- | --- | --- | --- |
| xx | 1.666 | 2.944 | 27.53 |
| yy | 1.686 | 2.980 | 29.50 |
| zz | 1.518 | 2.682 | 24.55 |
| yz | −0.031 | −0.055 | 0.03 |
| xz | −0.219 | −0.387 | −16.88 |
| xy | −0.104 | −0.184 | −9.16 |

The first three add up to a volume coefficient of 81.6×10⁻⁶/K, and the shears are engineering strains. The tensor's principal values are 16.8, 28.3, 36.5×10⁻⁶/K. Zero-point motion alone swells the static cell by 0.93% in volume. The heat capacity at constant pressure adds T·V·α·C·α, which is 0.1175 k per atom at 300 K.

| T (K) | γ = αBV/Cv | α along a (10⁻⁶/K) | along b | along c | α volume | Volume over the static one (%) | Cp (J/(K mol of atoms)) |
| --- | --- | --- | --- | --- | --- | --- | --- |
| 30 | 1.620 | 4.02 | 5.43 | 2.83 | 12.18 | 0.946 | 3.520 |
| 40 | 1.628 | 6.83 | 8.63 | 5.38 | 20.83 | 0.962 | 5.995 |
| 50 | 1.628 | 9.61 | 11.62 | 7.99 | 29.26 | 0.987 | 8.432 |
| 75 | 1.622 | 15.40 | 17.62 | 13.54 | 46.59 | 1.083 | 13.524 |
| 100 | 1.617 | 19.38 | 21.61 | 17.32 | 58.28 | 1.215 | 17.029 |
| 125 | 1.615 | 22.02 | 24.19 | 19.78 | 65.90 | 1.371 | 19.360 |
| 150 | 1.614 | 23.77 | 25.89 | 21.40 | 70.93 | 1.543 | 20.939 |
| 200 | 1.612 | 25.83 | 27.86 | 23.26 | 76.77 | 1.914 | 22.856 |
| 250 | 1.612 | 26.90 | 28.89 | 24.23 | 79.82 | 2.306 | 23.949 |
| 300 | 1.612 | 27.53 | 29.48 | 24.79 | 81.57 | 2.710 | 24.660 |
| 350 | 1.611 | 27.92 | 29.85 | 25.14 | 82.67 | 3.121 | 25.175 |
| 400 | 1.611 | 28.18 | 30.09 | 25.37 | 83.40 | 3.536 | 25.579 |
| 450 | 1.611 | 28.36 | 30.26 | 25.53 | 83.91 | 3.954 | 25.915 |
| 500 | 1.611 | 28.49 | 30.39 | 25.64 | 84.27 | 4.375 | 26.209 |
| 600 | 1.611 | 28.66 | 30.55 | 25.80 | 84.76 | 5.220 | 26.721 |

Under 30 K the mesh is too coarse for the few modes that count. By 700 K the strain from warming has passed 1.7% in the mean or 3% in one direction, and a theory of first order gives no value.

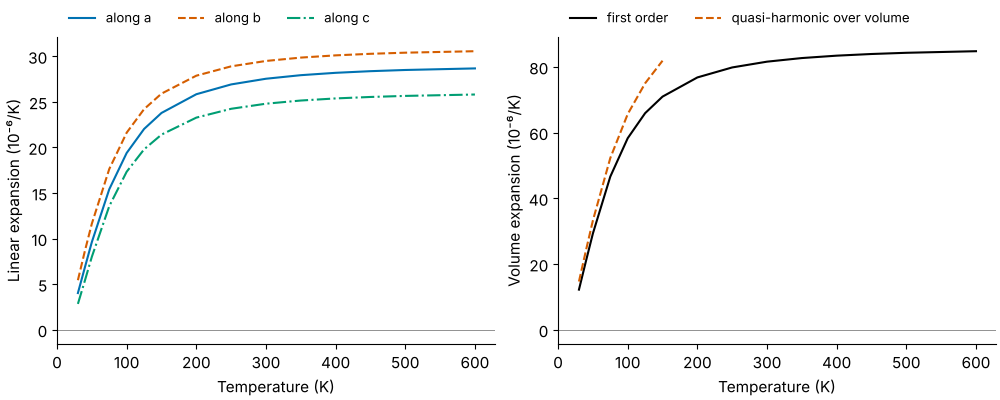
The coefficients of thermal expansion of S40, along the conventional cell's axes to first order (left) and of its volume (right). The first-order curves end before the strain from warming passes 1.7% in the mean or 3% in one direction. The quasi-harmonic curve ends where its least free energy leaves the volumes in the fit, or at 1,000 K.

#### The quasi-harmonic approximation over volume

At each of these volumes the cell's shape and the atoms were relaxed in the static potential, and the phonons were calculated again. Energies are in meV per atom, the static one being measured from the static minimum.

| Change (%) | Volume (Å³/atom) | Static energy | Static pressure (GPa) | Lowest mode (THz) | Mean (THz) | Phonons' free energy at 0 K | 300 K | 600 K | 900 K | In the fit |
| --- | --- | --- | --- | --- | --- | --- | --- | --- | --- | --- |
| −3.5 | 21.473 | 3.17 | 1.349 | 0.22 | 4.825 | 29.93 | −26.71 | −164.36 | −341.83 | yes |
| −2.0 | 21.807 | 1.01 | 0.738 | 0.22 | 4.711 | 29.23 | −28.61 | −168.00 | −347.26 | yes |
| −1.0 | 22.030 | 0.25 | 0.359 | 0.22 | 4.636 | 28.76 | −29.93 | −170.53 | −351.02 | yes |
| 0.0 | 22.252 | 0.00 | 0.000 | 0.21 | 4.562 | 28.30 | −31.24 | −173.06 | −354.78 | yes |
| 1.0 | 22.475 | 0.24 | −0.339 | 0.21 | 4.489 | 27.85 | −32.56 | −175.59 | −358.56 | yes |
| 2.0 | 22.697 | 0.93 | −0.661 | 0.20 | 4.418 | 27.41 | −33.93 | −178.25 | −362.51 | yes |
| 3.5 | 23.031 | 2.77 | −1.091 | 0.55i | 4.316 | 26.78 | −35.58 | −181.19 | −366.67 | no |
| 5.0 | 23.365 | 5.46 | −1.482 | 0.75i | 4.225 | 26.22 | −37.22 | −184.31 | −371.29 | no |
| 7.0 | 23.810 | 10.25 | −1.961 | 0.44i | 4.106 | 25.48 | −39.88 | −189.61 | −379.31 | no |
| 9.5 | 24.366 | 18.01 | −2.491 | 0.50i | 3.957 | 24.55 | −43.23 | −196.16 | −389.08 | no |

Modes that are imaginary or under 0.1 THz are left out of the sums, and take their entropy with them. So the fit uses the longest run of volumes round the static one in which a real lowest mode keeps a third of its frequency, the share that is left out changes by under 0.05%, the cell relaxed, and the results lie on smooth curves.

The static energy is fitted by a third-order Birch–Murnaghan curve, which gives the calculated pressures within 0.01 GPa, and the phonons' free energy by a parabola, which misses it at 300 K by at most 0.014 meV per atom. Their sum F is least at the equilibrium volume. There B = V·∂²F/∂V², α = (∂s/∂V)/B with s the entropy, and Cp = Cv + T·V·B·α².

| T (K) | Volume (Å³/atom) | B (GPa) | α volume (10⁻⁶/K) | The same to first order | Cp (J/(K mol of atoms)) |
| --- | --- | --- | --- | --- | --- |
| 0 | 22.4635 | 33.9 | 0.0 | 0.0 | 0.000 |
| 50 | 22.4773 | 33.6 | 33.2 | 29.3 | 8.626 |
| 75 | 22.5018 | 33.3 | 52.2 | 46.6 | 13.758 |
| 100 | 22.5351 | 32.8 | 65.6 | 58.3 | 17.272 |
| 125 | 22.5749 | 32.4 | 75.0 | 65.9 | 19.605 |
| 150 | 22.6193 | 31.9 | 81.9 | 70.9 | 21.190 |

By 200 K the least free energy has left the volumes in the fit, and no value is given.

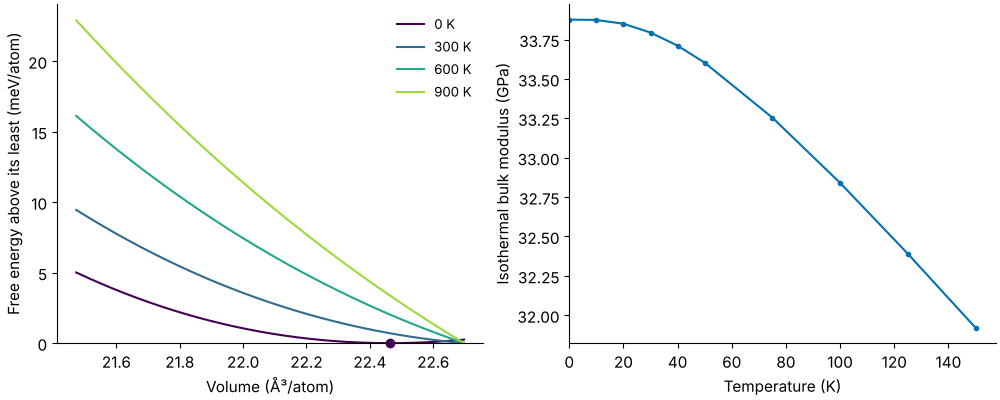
The fitted quasi-harmonic free energy of S40 against volume, each curve measured from its own lowest value, with a dot on each minimum that lies inside the range (left). The bulk modulus is the curvature at the minimum (right).

#### Error bars

The first-order calculation was repeated with a supercell of 810 atoms, a mesh of 12×4×2 and strains of ±1.0%. Its lowest mode is 0.35 THz. At 300 K the two runs give the following.

| Run | α along a (10⁻⁶/K) | along b | along c | α volume | γ = αBV/Cv | Static B (GPa) | Cp (J/(K mol of atoms)) | Entropy (J/(K mol of atoms)) |
| --- | --- | --- | --- | --- | --- | --- | --- | --- |
| Main | 27.53 | 29.48 | 24.79 | 81.57 | 1.61 | 34.91 | 24.66 | 36.29 |
| Repeated | 25.89 | 29.56 | 24.69 | 80.07 | 1.58 | 34.91 | 24.62 | 36.30 |

The route over volume ends at 150 K, so the two theories' difference there is carried to 300 K in proportion to the temperature.

The potential was tested against r²SCAN+rVV10 in a cell of 54 atoms of S40, at rest and with every atom moved at random by about 0.06 Å along each axis, one way and then the opposite way. The part of the forces that changes sign is harmonic, and the part that keeps its sign is anharmonic.

| Part | DFT's rms force (eV/Å) | The potential's over DFT's, by least squares | Rms miss |
| --- | --- | --- | --- |
| Harmonic | 0.2260 | 0.98 | 4% |
| Anharmonic | 0.0301 | 0.97 | 12% |

Scaling each set of constants to match DFT gives a further row. The expansion goes as the cubic constants over the square of the harmonic ones, γ as their plain ratio, B as the harmonic ones, and the entropy as −1.5R times their logarithm.

| Value | Source | Arithmetic | Change |
| --- | --- | --- | --- |
| Volume expansion, first order (10⁻⁶/K) | supercell, mesh and strain | 80.07 − 81.57 | −1.50 |
| Volume expansion, first order (10⁻⁶/K) | the two theories | (81.86 − 70.93) × 300/150 | 21.86 |
| Volume expansion, first order (10⁻⁶/K) | the potential against DFT | 81.57 × (0.98²/0.97 − 1) | −0.81 |
| Grüneisen parameter, αBV/Cv | supercell, mesh and strain | 1.58 − 1.61 | −0.03 |
| Grüneisen parameter, αBV/Cv | the two theories | 21.86 × 0.0198, which is BV/Cv in 10⁶ K | 0.43 |
| Grüneisen parameter, αBV/Cv | the potential against DFT | 1.61 × (0.98/0.97 − 1) | 0.02 |
| Cp (J/(K mol of atoms)) | supercell, mesh and strain | 24.62 − 24.66 | −0.04 |
| Cp (J/(K mol of atoms)) | the expansion's bar | 2 × 21.93/81.57 × 0.98, which is Cp − Cv | 0.53 |
| Vibrational entropy (J/(K mol of atoms)) | supercell, mesh and strain | 36.30 − 36.29 | 0.01 |
| Vibrational entropy (J/(K mol of atoms)) | the potential against DFT | 1.5R × ln 0.98 | −0.25 |
| Static bulk modulus (GPa) | supercell, mesh and strain | 34.91 − 34.91 | 0.00 |
| Static bulk modulus (GPa) | the potential against DFT | 34.91 × (1/0.98 − 1) | 0.71 |

A value's bar is the root of the sum of the squares of its changes, and at least one in the last place that is printed.

### The polymorph's values

| At 300 K | Value | Error bar | The bar covers |
| --- | --- | --- | --- |
| Volume expansion, first order (10⁻⁶/K) | 81.6 | ±21.9 | supercell, mesh and strain; the two theories; the potential against DFT |
| Grüneisen parameter, αBV/Cv | 1.61 | ±0.43 | supercell, mesh and strain; the two theories; the potential against DFT |
| Cp (J/(K mol of atoms)) | 24.66 | ±0.53 | supercell, mesh and strain; the expansion's bar |
| Vibrational entropy (J/(K mol of atoms)) | 36.29 | ±0.25 | supercell, mesh and strain; the potential against DFT |
| Static bulk modulus (GPa) | 34.9 | ±0.7 | supercell, mesh and strain; the potential against DFT |
| Cp (J/(g K)) | 0.469 | ±0.010 | supercell, mesh and strain; the expansion's bar |
| Debye temperature of the hot limit, from the mean square frequency (K) | 309 | not calculated | nothing |

The linear expansion of S40 at 300 K, to first order and in 10⁻⁶/K, is:

| Run | Along a | Along b | Along c | Least principal value | Middle | Greatest |
| --- | --- | --- | --- | --- | --- | --- |
| Main | 27.5 | 29.5 | 24.8 | 16.8 | 28.3 | 36.5 |
| Repeated with other settings | 25.9 | 29.6 | 24.7 | 16.4 | 28.4 | 35.3 |

As a test, six supercells were drawn from the harmonic phonons' own distribution of displacements, with zero-point motion. This is the rms force that the harmonic constants miss in them, as a share of the whole, at the first of 100, 300 and 600 K where it passes 40%. The test's supercell is smaller than the phonons', and has harmonic constants of its own. A large share need not shift an element's mean frequency much.

| T (K) | All atoms of S40 | F | Na | Sr | Te |
| --- | --- | --- | --- | --- | --- |
| 300 | 42% | 49% | 41% | 45% | 30% |

No bar covers anharmonicity beyond the quasi-harmonic level or the functional's error. The test against DFT enters only as overall ratios of the forces in a fixed cell, and strains nothing, so the potential's error can be far over these bars, most of all in the bulk modulus. In S40 42% of the rms force at 300 K isn't harmonic, so its values at that temperature and above are rough. No separate long-range electric term is added to the phonons, so the splitting of longitudinal from transverse optical modes is missing at Γ and rough near it. Values above room temperature assume that the phase survives.

## Thermal conductivity of the lattice of polymorph S40

The phonons here are calculated in the learned interatomic potential that was used for the structure search.

Phonons carry heat in two ways. Each mode travels as a particle until it is scattered, which gives κ = Σ c·v·v·τ/V from its heat capacity c, group velocity v and lifetime τ. Where branches lie closer together than their widths, heat also passes between them like a wave. That second part, the coherence, comes from the terms of the Green–Kubo formula that join two different branches at one wave vector, each weighted by a Lorentzian of their difference in frequency with the sum of their widths. It is negligible in simple crystals, but its share grows with temperature, and it can dominate in large or soft cells. Both need the modes' widths, and so the cubic part of the energy.

### Polymorph S40

The structure (54 atoms in the primitive cell) is at rest in the potential, and its harmonic constants come from a supercell of 1890 atoms.

#### How anharmonic it is

Six supercells were drawn at each temperature from the harmonic phonons' own distribution of displacements, with zero-point motion and without modes under 0.3 THz. The measure is the rms of the force that the harmonic constants miss, over the rms of the whole force. The test's supercell is smaller than the phonons', and has harmonic constants of its own. Perturbation theory is taken here to be rough where that passes 0.4.

| T (K) | All atoms | F | Na | Sr | Te |
| --- | --- | --- | --- | --- | --- |
| 100 | 0.232 | 0.274 | 0.236 | 0.223 | 0.167 |
| 300 | 0.418 | 0.488 | 0.409 | 0.453 | 0.301 |
| 600 | 0.515 | 0.594 | 0.537 | 0.452 | 0.396 |

#### Third-order force constants

Each atom of the primitive cell was moved by ±0.03 Å along each axis, together with each atom within 6.01 Å of it, in a supercell of 162 atoms. That took 86,616 supercells. From the force F on a third atom, Φ = −[F(+,+) − F(+,−) − F(−,+) + F(−,−)]/(4h²), where h is the step. The constants were kept for the 55,986 ordered sets of three atoms, the first in the primitive cell, that all lie within that range of one another. They should not depend on the order of the three, and averaging over the orders changed them by 2.42%. They should also sum to zero over any one atom, since moving the whole crystal costs nothing. The cut-off breaks that rule slightly, and restoring it changed them by 1.60%.

#### Widths

A mode decays into two others, or merges with one, at a rate given by the golden rule, and its width is that rate over 2π. The sum runs over a mesh of 90 wave vectors, of which 46 are distinct, with tetrahedra for the conservation of energy. Natural isotopes add a width that doesn't depend on temperature. Widths here are full widths in THz, and a lifetime is τ = 1/(2π × width). These are the optical modes at Γ. The rule fails for a mode that is wider than its frequency, and overstates the isotopes' width in a flat branch. No separate long-range electric term is added to the phonons, so the splitting of longitudinal from transverse optical modes is missing at Γ and rough near it.

| Mode | THz | Width at 100 K | 300 K | 600 K | From isotopes | Lifetime at 300 K (ps) |
| --- | --- | --- | --- | --- | --- | --- |
| 4 | 0.96 | 0.1778 | 0.5840 | overdamped | 0.0000 | 0.273 |
| 5 | 1.10 | 0.0112 | 0.0409 | 0.0835 | 0.0000 | 3.89 |
| 6 | 1.14 | 0.0435 | 0.1452 | 0.2936 | 0.0001 | 1.10 |
| 7 | 1.17 | 0.0071 | 0.0248 | 0.0505 | 0.0000 | 6.40 |
| 8 | 1.22 | 0.0696 | 0.2321 | 0.4692 | 0.0000 | 0.686 |
| 9 | 1.33 | 0.0210 | 0.0798 | 0.1639 | 0.0001 | 1.99 |
| 10 | 1.46 | 0.0204 | 0.0756 | 0.1548 | 0.0001 | 2.10 |
| 11 | 1.56 | 0.0375 | 0.1295 | 0.2628 | 0.0001 | 1.23 |
| 12 | 1.58 | 0.0317 | 0.1127 | 0.2295 | 0.0002 | 1.41 |
| 13 | 1.61 | 0.1205 | 0.4063 | 0.8223 | 0.0003 | 0.391 |
| 14 | 1.71 | 0.0178 | 0.0685 | 0.1408 | 0.0004 | 2.31 |
| 15 | 1.72 | 0.0164 | 0.0590 | 0.1203 | 0.0003 | 2.68 |
| 16 | 1.74 | 0.0243 | 0.0889 | 0.1817 | 0.0006 | 1.78 |
| 17 | 1.80 | 0.0199 | 0.0732 | 0.1494 | 0.0004 | 2.16 |
| 18 | 1.85 | 0.0199 | 0.0756 | 0.1550 | 0.0007 | 2.09 |
| 19 | 1.87 | 0.0330 | 0.1180 | 0.2404 | 0.0008 | 1.34 |
| 20 | 1.94 | 0.0279 | 0.1023 | 0.2090 | 0.0008 | 1.54 |
| 21 | 1.95 | 0.0338 | 0.1223 | 0.2497 | 0.0005 | 1.30 |
| 22 | 2.01 | 0.0214 | 0.0839 | 0.1728 | 0.0005 | 1.89 |
| 23 | 2.08 | 0.0161 | 0.0638 | 0.1314 | 0.0007 | 2.47 |
| 24 | 2.14 | 0.0367 | 0.1305 | 0.2662 | 0.0006 | 1.21 |
| 25 | 2.18 | 0.0213 | 0.0800 | 0.1640 | 0.0012 | 1.96 |
| 26 | 2.23 | 0.0255 | 0.0987 | 0.2030 | 0.0010 | 1.60 |
| 27 | 2.26 | 0.0609 | 0.2045 | 0.4138 | 0.0013 | 0.773 |
| 28 | 2.29 | 0.0190 | 0.0697 | 0.1426 | 0.0010 | 2.25 |
| 29 | 2.37 | 0.0253 | 0.0905 | 0.1846 | 0.0015 | 1.73 |
| 30 | 2.38 | 0.0190 | 0.0702 | 0.1436 | 0.0012 | 2.23 |
| 31 | 2.39 | 0.0284 | 0.1002 | 0.2039 | 0.0008 | 1.58 |
| 32 | 2.41 | 0.0261 | 0.0909 | 0.1849 | 0.0013 | 1.73 |
| 33 | 2.49 | 0.0805 | 0.2682 | 0.5431 | 0.0010 | 0.591 |
| 34 | 2.55 | 0.3139 | 0.9461 | 1.8941 | 0.0015 | 0.168 |
| 35 | 2.59 | 0.0483 | 0.1637 | 0.3320 | 0.0021 | 0.960 |
| 36 | 2.63 | 0.0194 | 0.0722 | 0.1479 | 0.0017 | 2.15 |
| 37 | 2.66 | 0.0165 | 0.0602 | 0.1231 | 0.0031 | 2.51 |
| 38 | 2.71 | 0.0191 | 0.0676 | 0.1377 | 0.0021 | 2.29 |
| 39 | 2.85 | 0.0248 | 0.0853 | 0.1734 | 0.0009 | 1.85 |
| 40 | 2.90 | 0.0487 | 0.1550 | 0.3124 | 0.0018 | 1.01 |
| 41 | 2.94 | 0.0443 | 0.1457 | 0.2946 | 0.0011 | 1.08 |
| 42 | 2.96 | 0.0243 | 0.0880 | 0.1796 | 0.0005 | 1.80 |
| 43 | 3.05 | 0.0224 | 0.0766 | 0.1556 | 0.0002 | 2.07 |
| 44 | 3.07 | 0.0932 | 0.2892 | 0.5809 | 0.0005 | 0.549 |
| 45 | 3.08 | 0.0898 | 0.2818 | 0.5666 | 0.0005 | 0.564 |
| 46 | 3.11 | 0.0575 | 0.1856 | 0.3743 | 0.0002 | 0.857 |
| 47 | 3.14 | 0.0337 | 0.1161 | 0.2359 | 0.0003 | 1.37 |
| 48 | 3.19 | 0.0291 | 0.1006 | 0.2043 | 0.0004 | 1.58 |
| 49 | 3.23 | 0.0848 | 0.2661 | 0.5352 | 0.0004 | 0.597 |
| 50 | 3.27 | 0.0330 | 0.1114 | 0.2259 | 0.0003 | 1.42 |
| 51 | 3.32 | 0.0470 | 0.1584 | 0.3210 | 0.0004 | 1.00 |
| 52 | 3.36 | 0.0329 | 0.1128 | 0.2290 | 0.0002 | 1.41 |
| 53 | 3.38 | 0.0471 | 0.1576 | 0.3191 | 0.0002 | 1.01 |
| 54 | 3.38 | 0.0261 | 0.0905 | 0.1840 | 0.0002 | 1.75 |
| 55 | 3.42 | 0.0476 | 0.1565 | 0.3163 | 0.0003 | 1.02 |
| 56 | 3.46 | 0.0764 | 0.2418 | 0.4868 | 0.0003 | 0.657 |
| 57 | 3.47 | 0.0326 | 0.1107 | 0.2246 | 0.0001 | 1.44 |
| 58 | 3.53 | 0.0802 | 0.2647 | 0.5356 | 0.0006 | 0.600 |
| 59 | 3.56 | 0.0509 | 0.1697 | 0.3436 | 0.0002 | 0.937 |
| 60 | 3.58 | 0.2213 | 0.6710 | 1.3447 | 0.0002 | 0.237 |
| 61 | 3.60 | 0.0865 | 0.2755 | 0.5551 | 0.0005 | 0.577 |
| 62 | 3.63 | 0.0879 | 0.2749 | 0.5527 | 0.0004 | 0.578 |
| 63 | 3.65 | 0.1399 | 0.4304 | 0.8638 | 0.0003 | 0.370 |
| 64 | 3.68 | 0.0334 | 0.1107 | 0.2241 | 0.0006 | 1.43 |
| 65 | 3.74 | 0.0609 | 0.1914 | 0.3852 | 0.0001 | 0.831 |
| 66 | 3.78 | 0.0586 | 0.1903 | 0.3843 | 0.0002 | 0.836 |
| 67 | 3.81 | 0.1514 | 0.4527 | 0.9059 | 0.0003 | 0.351 |
| 68 | 3.84 | 0.1626 | 0.4914 | 0.9843 | 0.0003 | 0.324 |
| 69 | 3.85 | 0.0454 | 0.1474 | 0.2976 | 0.0002 | 1.08 |
| 70 | 3.90 | 0.0305 | 0.0960 | 0.1932 | 0.0004 | 1.65 |
| 71 | 3.92 | 0.0802 | 0.2496 | 0.5017 | 0.0001 | 0.637 |
| 72 | 3.96 | 0.0712 | 0.2210 | 0.4442 | 0.0004 | 0.719 |
| 73 | 3.98 | 0.1390 | 0.4145 | 0.8292 | 0.0009 | 0.383 |
| 74 | 3.99 | 0.0364 | 0.1168 | 0.2357 | 0.0002 | 1.36 |
| 75 | 4.03 | 0.0329 | 0.1043 | 0.2101 | 0.0010 | 1.51 |
| 76 | 4.06 | 0.0910 | 0.2809 | 0.5640 | 0.0004 | 0.566 |
| 77 | 4.07 | 0.0468 | 0.1497 | 0.3019 | 0.0001 | 1.06 |
| 78 | 4.11 | 0.0513 | 0.1568 | 0.3147 | 0.0003 | 1.01 |
| 79 | 4.12 | 0.1197 | 0.3575 | 0.7152 | 0.0004 | 0.445 |
| 80 | 4.13 | 0.0420 | 0.1291 | 0.2593 | 0.0003 | 1.23 |
| 81 | 4.18 | 0.0631 | 0.1934 | 0.3881 | 0.0003 | 0.822 |
| 82 | 4.21 | 0.0364 | 0.1119 | 0.2247 | 0.0005 | 1.42 |
| 83 | 4.26 | 0.0434 | 0.1417 | 0.2866 | 0.0005 | 1.12 |
| 84 | 4.28 | 0.0441 | 0.1362 | 0.2737 | 0.0001 | 1.17 |
| 85 | 4.30 | 0.0313 | 0.0979 | 0.1970 | 0.0001 | 1.62 |
| 86 | 4.31 | 0.0461 | 0.1408 | 0.2824 | 0.0001 | 1.13 |
| 87 | 4.34 | 0.0685 | 0.2113 | 0.4244 | 0.0002 | 0.753 |
| 88 | 4.37 | 0.0556 | 0.1720 | 0.3456 | 0.0004 | 0.923 |
| 89 | 4.41 | 0.0484 | 0.1479 | 0.2969 | 0.0005 | 1.07 |
| 90 | 4.44 | 0.0612 | 0.1904 | 0.3829 | 0.0002 | 0.835 |
| 91 | 4.51 | 0.0553 | 0.1675 | 0.3358 | 0.0003 | 0.948 |
| 92 | 4.54 | 0.0494 | 0.1510 | 0.3032 | 0.0001 | 1.05 |
| 93 | 4.59 | 0.0574 | 0.1758 | 0.3529 | 0.0001 | 0.905 |
| 94 | 4.60 | 0.0851 | 0.2590 | 0.5197 | 0.0001 | 0.614 |
| 95 | 4.62 | 0.0702 | 0.2108 | 0.4222 | 0.0001 | 0.754 |
| 96 | 4.63 | 0.0539 | 0.1697 | 0.3417 | 0.0001 | 0.937 |
| 97 | 4.74 | 0.0580 | 0.1775 | 0.3564 | 0.0002 | 0.896 |
| 98 | 4.90 | 0.0661 | 0.2005 | 0.4020 | 0.0000 | 0.794 |
| 99 | 4.95 | 0.0420 | 0.1275 | 0.2559 | 0.0000 | 1.25 |
| 100 | 4.99 | 0.1273 | 0.3625 | 0.7217 | 0.0001 | 0.439 |
| 101 | 5.09 | 0.1237 | 0.3610 | 0.7208 | 0.0001 | 0.441 |
| 102 | 5.16 | 0.0784 | 0.2288 | 0.4568 | 0.0001 | 0.695 |
| 103 | 5.20 | 0.1369 | 0.3928 | 0.7827 | 0.0003 | 0.405 |
| 104 | 5.27 | 0.2240 | 0.6610 | 1.3224 | 0.0000 | 0.241 |
| 105 | 5.29 | 0.1043 | 0.3148 | 0.6313 | 0.0000 | 0.505 |
| 106 | 5.33 | 0.0874 | 0.2629 | 0.5268 | 0.0000 | 0.605 |
| 107 | 5.34 | 0.0760 | 0.2265 | 0.4535 | 0.0000 | 0.703 |
| 108 | 5.39 | 0.0916 | 0.2732 | 0.5468 | 0.0000 | 0.583 |
| 109 | 5.41 | 0.0575 | 0.1647 | 0.3284 | 0.0000 | 0.966 |
| 110 | 5.51 | 0.0957 | 0.2785 | 0.5559 | 0.0000 | 0.572 |
| 111 | 5.59 | 0.0718 | 0.2053 | 0.4092 | 0.0000 | 0.775 |
| 112 | 5.64 | 0.1229 | 0.3498 | 0.6967 | 0.0000 | 0.455 |
| 113 | 5.69 | 0.0481 | 0.1336 | 0.2654 | 0.0000 | 1.19 |
| 114 | 5.69 | 0.0626 | 0.1768 | 0.3519 | 0.0000 | 0.900 |
| 115 | 5.69 | 0.0726 | 0.2091 | 0.4170 | 0.0000 | 0.761 |
| 116 | 5.76 | 0.1238 | 0.3546 | 0.7067 | 0.0000 | 0.449 |
| 117 | 5.80 | 0.0580 | 0.1630 | 0.3242 | 0.0000 | 0.976 |
| 118 | 5.87 | 0.0573 | 0.1650 | 0.3291 | 0.0000 | 0.964 |
| 119 | 5.88 | 0.0680 | 0.1889 | 0.3751 | 0.0000 | 0.843 |
| 120 | 5.95 | 0.0578 | 0.1596 | 0.3168 | 0.0000 | 0.997 |
| 121 | 5.95 | 0.0750 | 0.2097 | 0.4168 | 0.0000 | 0.759 |
| 122 | 5.99 | 0.1131 | 0.3232 | 0.6442 | 0.0000 | 0.492 |
| 123 | 6.04 | 0.1089 | 0.3088 | 0.6148 | 0.0001 | 0.515 |
| 124 | 6.13 | 0.0949 | 0.2638 | 0.5238 | 0.0000 | 0.603 |
| 125 | 6.25 | 0.1065 | 0.2992 | 0.5949 | 0.0000 | 0.532 |
| 126 | 6.30 | 0.1345 | 0.3734 | 0.7415 | 0.0000 | 0.426 |
| 127 | 6.31 | 0.1531 | 0.4206 | 0.8342 | 0.0000 | 0.378 |
| 128 | 6.34 | 0.1453 | 0.4016 | 0.7973 | 0.0000 | 0.396 |
| 129 | 6.35 | 0.1360 | 0.3757 | 0.7457 | 0.0000 | 0.424 |
| 130 | 6.53 | 0.1563 | 0.4427 | 0.8817 | 0.0000 | 0.359 |
| 131 | 6.56 | 0.1175 | 0.3239 | 0.6427 | 0.0000 | 0.491 |
| 132 | 6.67 | 0.1228 | 0.3374 | 0.6690 | 0.0000 | 0.472 |
| 133 | 6.77 | 0.1159 | 0.3184 | 0.6317 | 0.0000 | 0.500 |
| 134 | 6.81 | 0.1302 | 0.3642 | 0.7242 | 0.0000 | 0.437 |
| 135 | 6.86 | 0.0978 | 0.2665 | 0.5281 | 0.0000 | 0.597 |
| 136 | 6.87 | 0.1198 | 0.3285 | 0.6514 | 0.0000 | 0.485 |
| 137 | 6.99 | 0.1501 | 0.4004 | 0.7911 | 0.0000 | 0.398 |
| 138 | 7.07 | 0.1201 | 0.3228 | 0.6385 | 0.0000 | 0.493 |
| 139 | 7.17 | 0.0884 | 0.2359 | 0.4662 | 0.0000 | 0.675 |
| 140 | 7.29 | 0.1440 | 0.3822 | 0.7549 | 0.0000 | 0.416 |
| 141 | 7.34 | 0.1481 | 0.3871 | 0.7629 | 0.0000 | 0.411 |
| 142 | 7.41 | 0.1002 | 0.2643 | 0.5217 | 0.0000 | 0.602 |
| 143 | 7.46 | 0.1234 | 0.3223 | 0.6350 | 0.0000 | 0.494 |
| 144 | 7.53 | 0.1576 | 0.4128 | 0.8139 | 0.0000 | 0.386 |
| 145 | 7.66 | 0.1265 | 0.3231 | 0.6349 | 0.0000 | 0.493 |
| 146 | 7.75 | 0.1355 | 0.3439 | 0.6753 | 0.0000 | 0.463 |
| 147 | 7.79 | 0.0921 | 0.2340 | 0.4595 | 0.0000 | 0.680 |
| 148 | 7.80 | 0.1542 | 0.3919 | 0.7697 | 0.0000 | 0.406 |
| 149 | 7.81 | 0.1346 | 0.3433 | 0.6745 | 0.0000 | 0.464 |
| 150 | 7.83 | 0.1183 | 0.3019 | 0.5931 | 0.0000 | 0.527 |
| 151 | 7.84 | 0.1396 | 0.3566 | 0.7008 | 0.0000 | 0.446 |
| 152 | 7.89 | 0.1262 | 0.3239 | 0.6368 | 0.0000 | 0.491 |
| 153 | 7.93 | 0.1175 | 0.3032 | 0.5964 | 0.0000 | 0.525 |
| 154 | 8.03 | 0.1010 | 0.2576 | 0.5062 | 0.0000 | 0.618 |
| 155 | 8.10 | 0.1090 | 0.2918 | 0.5770 | 0.0001 | 0.545 |
| 156 | 8.30 | 0.1026 | 0.2585 | 0.5070 | 0.0000 | 0.616 |
| 157 | 8.54 | 0.1094 | 0.2723 | 0.5332 | 0.0000 | 0.584 |
| 158 | 8.59 | 0.1211 | 0.3032 | 0.5941 | 0.0000 | 0.525 |
| 159 | 8.78 | 0.1474 | 0.3628 | 0.7093 | 0.0000 | 0.439 |
| 160 | 9.28 | 0.1549 | 0.3712 | 0.7229 | 0.0000 | 0.429 |
| 161 | 9.54 | 0.2011 | 0.4875 | 0.9506 | 0.0000 | 0.326 |
| 162 | 9.56 | 0.1623 | 0.3831 | 0.7447 | 0.0000 | 0.415 |

Over the whole mesh at 300 K, with the branches numbered by frequency and the means weighted by heat capacity:

| Branch | Mean THz | Heat capacity (kJ/(m³ K)) | Mean speed (km/s) | Mean width (THz) | Particle conductivity (mW/(m K)) |
| --- | --- | --- | --- | --- | --- |
| 1 | 1.02 | 11.3 | 0.971 | 0.3959 | 16.3 |
| 2 | 1.10 | 11.3 | 1.151 | 0.3410 | 25.6 |
| 3 | 1.27 | 11.3 | 0.960 | 0.2131 | 16.5 |
| 4 | 1.35 | 11.4 | 0.935 | 0.1167 | 11.4 |
| 5 | 1.42 | 11.4 | 0.944 | 0.1422 | 9.2 |
| 6 | 1.49 | 11.4 | 0.863 | 0.1546 | 6.5 |
| 7 | 1.56 | 11.4 | 0.783 | 0.1695 | 5.3 |
| 8 | 1.63 | 11.4 | 0.764 | 0.1476 | 3.3 |
| 9 | 1.68 | 11.4 | 0.769 | 0.1133 | 5.4 |
| 10 | 1.74 | 11.4 | 0.699 | 0.1161 | 3.6 |
| 11 | 1.79 | 11.4 | 0.670 | 0.1410 | 3.6 |
| 12 | 1.85 | 11.4 | 0.519 | 0.1588 | 1.7 |
| 13 | 1.89 | 11.4 | 0.526 | 0.1521 | 2.0 |
| 14 | 1.93 | 11.4 | 0.523 | 0.1292 | 1.8 |
| 15 | 1.97 | 11.4 | 0.533 | 0.1407 | 1.8 |
| 16 | 2.00 | 11.4 | 0.527 | 0.1525 | 1.4 |
| 17 | 2.05 | 11.4 | 0.557 | 0.1734 | 2.0 |
| 18 | 2.08 | 11.4 | 0.493 | 0.1511 | 1.5 |
| 19 | 2.12 | 11.4 | 0.468 | 0.1552 | 1.3 |
| 20 | 2.15 | 11.4 | 0.497 | 0.1587 | 1.7 |
| 21 | 2.19 | 11.4 | 0.483 | 0.1943 | 1.7 |
| 22 | 2.23 | 11.4 | 0.388 | 0.1581 | 1.0 |
| 23 | 2.27 | 11.4 | 0.434 | 0.1715 | 1.4 |
| 24 | 2.30 | 11.4 | 0.402 | 0.1994 | 0.9 |
| 25 | 2.34 | 11.4 | 0.398 | 0.1877 | 0.9 |
| 26 | 2.37 | 11.4 | 0.359 | 0.1627 | 0.8 |
| 27 | 2.40 | 11.3 | 0.338 | 0.1805 | 0.7 |
| 28 | 2.44 | 11.3 | 0.324 | 0.1627 | 0.6 |
| 29 | 2.48 | 11.3 | 0.289 | 0.1832 | 0.5 |
| 30 | 2.51 | 11.3 | 0.295 | 0.1771 | 0.4 |
| 31 | 2.54 | 11.3 | 0.261 | 0.2023 | 0.4 |
| 32 | 2.57 | 11.3 | 0.307 | 0.1938 | 0.5 |
| 33 | 2.60 | 11.3 | 0.257 | 0.2348 | 0.3 |
| 34 | 2.64 | 11.3 | 0.218 | 0.2535 | 0.2 |
| 35 | 2.67 | 11.3 | 0.229 | 0.1914 | 0.3 |
| 36 | 2.71 | 11.3 | 0.236 | 0.1400 | 0.4 |
| 37 | 2.75 | 11.3 | 0.246 | 0.1438 | 0.4 |
| 38 | 2.78 | 11.3 | 0.258 | 0.1624 | 0.4 |
| 39 | 2.82 | 11.3 | 0.175 | 0.1681 | 0.2 |
| 40 | 2.86 | 11.3 | 0.186 | 0.1704 | 0.2 |
| 41 | 2.89 | 11.3 | 0.190 | 0.1759 | 0.2 |
| 42 | 2.93 | 11.3 | 0.195 | 0.1690 | 0.2 |
| 43 | 2.97 | 11.3 | 0.212 | 0.1430 | 0.2 |
| 44 | 3.00 | 11.3 | 0.185 | 0.1646 | 0.2 |
| 45 | 3.05 | 11.3 | 0.236 | 0.2261 | 0.2 |
| 46 | 3.10 | 11.3 | 0.210 | 0.2027 | 0.2 |
| 47 | 3.13 | 11.3 | 0.215 | 0.2067 | 0.2 |
| 48 | 3.17 | 11.2 | 0.210 | 0.2229 | 0.1 |
| 49 | 3.20 | 11.2 | 0.162 | 0.2258 | 0.1 |
| 50 | 3.24 | 11.2 | 0.213 | 0.2263 | 0.2 |
| 51 | 3.28 | 11.2 | 0.211 | 0.2093 | 0.2 |
| 52 | 3.31 | 11.2 | 0.200 | 0.1955 | 0.2 |
| 53 | 3.34 | 11.2 | 0.250 | 0.1805 | 0.3 |
| 54 | 3.37 | 11.2 | 0.239 | 0.1951 | 0.2 |
| 55 | 3.40 | 11.2 | 0.236 | 0.2355 | 0.2 |
| 56 | 3.44 | 11.2 | 0.260 | 0.2510 | 0.2 |
| 57 | 3.47 | 11.2 | 0.271 | 0.2442 | 0.2 |
| 58 | 3.50 | 11.2 | 0.208 | 0.2450 | 0.2 |
| 59 | 3.53 | 11.2 | 0.260 | 0.2583 | 0.2 |
| 60 | 3.56 | 11.2 | 0.229 | 0.2490 | 0.2 |
| 61 | 3.59 | 11.2 | 0.217 | 0.2328 | 0.2 |
| 62 | 3.62 | 11.2 | 0.223 | 0.2301 | 0.2 |
| 63 | 3.65 | 11.2 | 0.206 | 0.2635 | 0.1 |
| 64 | 3.69 | 11.2 | 0.219 | 0.2111 | 0.2 |
| 65 | 3.72 | 11.2 | 0.285 | 0.2519 | 0.2 |
| 66 | 3.76 | 11.2 | 0.229 | 0.2518 | 0.2 |
| 67 | 3.79 | 11.1 | 0.235 | 0.2410 | 0.2 |
| 68 | 3.83 | 11.1 | 0.224 | 0.2088 | 0.2 |
| 69 | 3.87 | 11.1 | 0.196 | 0.2282 | 0.1 |
| 70 | 3.90 | 11.1 | 0.198 | 0.2271 | 0.1 |
| 71 | 3.94 | 11.1 | 0.239 | 0.2352 | 0.2 |
| 72 | 3.98 | 11.1 | 0.243 | 0.2050 | 0.2 |
| 73 | 4.00 | 11.1 | 0.270 | 0.2212 | 0.3 |
| 74 | 4.04 | 11.1 | 0.231 | 0.1924 | 0.2 |
| 75 | 4.08 | 11.1 | 0.274 | 0.1836 | 0.3 |
| 76 | 4.11 | 11.1 | 0.208 | 0.2006 | 0.2 |
| 77 | 4.14 | 11.1 | 0.213 | 0.2071 | 0.2 |
| 78 | 4.17 | 11.1 | 0.250 | 0.1929 | 0.2 |
| 79 | 4.20 | 11.1 | 0.225 | 0.1976 | 0.2 |
| 80 | 4.23 | 11.1 | 0.252 | 0.2059 | 0.2 |
| 81 | 4.27 | 11.1 | 0.241 | 0.2361 | 0.2 |
| 82 | 4.30 | 11.0 | 0.234 | 0.2207 | 0.2 |
| 83 | 4.34 | 11.0 | 0.297 | 0.2198 | 0.4 |
| 84 | 4.37 | 11.0 | 0.302 | 0.2112 | 0.4 |
| 85 | 4.41 | 11.0 | 0.382 | 0.2616 | 0.4 |
| 86 | 4.45 | 11.0 | 0.298 | 0.2596 | 0.3 |
| 87 | 4.49 | 11.0 | 0.300 | 0.2819 | 0.3 |
| 88 | 4.53 | 11.0 | 0.354 | 0.2737 | 0.4 |
| 89 | 4.58 | 11.0 | 0.344 | 0.2568 | 0.3 |
| 90 | 4.62 | 11.0 | 0.276 | 0.2561 | 0.3 |
| 91 | 4.66 | 11.0 | 0.367 | 0.2499 | 0.5 |
| 92 | 4.72 | 11.0 | 0.383 | 0.2658 | 0.5 |
| 93 | 4.77 | 10.9 | 0.403 | 0.2481 | 0.5 |
| 94 | 4.81 | 10.9 | 0.357 | 0.2395 | 0.4 |
| 95 | 4.86 | 10.9 | 0.407 | 0.2558 | 0.5 |
| 96 | 4.90 | 10.9 | 0.332 | 0.2408 | 0.4 |
| 97 | 4.95 | 10.9 | 0.451 | 0.2391 | 0.7 |
| 98 | 5.00 | 10.9 | 0.375 | 0.2380 | 0.5 |
| 99 | 5.04 | 10.9 | 0.312 | 0.2519 | 0.3 |
| 100 | 5.09 | 10.9 | 0.277 | 0.2708 | 0.3 |
| 101 | 5.13 | 10.9 | 0.255 | 0.2597 | 0.2 |
| 102 | 5.18 | 10.9 | 0.262 | 0.2721 | 0.2 |
| 103 | 5.22 | 10.8 | 0.208 | 0.3100 | 0.1 |
| 104 | 5.26 | 10.8 | 0.263 | 0.3193 | 0.2 |
| 105 | 5.30 | 10.8 | 0.247 | 0.3454 | 0.2 |
| 106 | 5.33 | 10.8 | 0.263 | 0.3187 | 0.2 |
| 107 | 5.37 | 10.8 | 0.173 | 0.3563 | 0.1 |
| 108 | 5.42 | 10.8 | 0.212 | 0.3019 | 0.1 |
| 109 | 5.46 | 10.8 | 0.220 | 0.3033 | 0.1 |
| 110 | 5.50 | 10.8 | 0.293 | 0.2723 | 0.3 |
| 111 | 5.55 | 10.8 | 0.314 | 0.2666 | 0.3 |
| 112 | 5.57 | 10.8 | 0.223 | 0.2730 | 0.1 |
| 113 | 5.61 | 10.7 | 0.266 | 0.2615 | 0.2 |
| 114 | 5.64 | 10.7 | 0.279 | 0.2604 | 0.2 |
| 115 | 5.68 | 10.7 | 0.226 | 0.2477 | 0.2 |
| 116 | 5.71 | 10.7 | 0.282 | 0.2574 | 0.2 |
| 117 | 5.74 | 10.7 | 0.282 | 0.2775 | 0.2 |
| 118 | 5.79 | 10.7 | 0.292 | 0.2593 | 0.3 |
| 119 | 5.83 | 10.7 | 0.300 | 0.2719 | 0.3 |
| 120 | 5.88 | 10.7 | 0.287 | 0.2727 | 0.2 |
| 121 | 5.94 | 10.7 | 0.396 | 0.2662 | 0.5 |
| 122 | 6.02 | 10.6 | 0.433 | 0.2775 | 0.8 |
| 123 | 6.10 | 10.6 | 0.284 | 0.3150 | 0.2 |
| 124 | 6.17 | 10.6 | 0.284 | 0.3136 | 0.2 |
| 125 | 6.24 | 10.6 | 0.296 | 0.2991 | 0.2 |
| 126 | 6.33 | 10.6 | 0.238 | 0.2988 | 0.1 |
| 127 | 6.38 | 10.5 | 0.386 | 0.3322 | 0.4 |
| 128 | 6.44 | 10.5 | 0.298 | 0.3027 | 0.3 |
| 129 | 6.49 | 10.5 | 0.328 | 0.3414 | 0.3 |
| 130 | 6.55 | 10.5 | 0.285 | 0.3176 | 0.2 |
| 131 | 6.61 | 10.5 | 0.246 | 0.3301 | 0.1 |
| 132 | 6.68 | 10.5 | 0.266 | 0.3772 | 0.1 |
| 133 | 6.74 | 10.4 | 0.242 | 0.3391 | 0.2 |
| 134 | 6.78 | 10.4 | 0.261 | 0.3016 | 0.2 |
| 135 | 6.85 | 10.4 | 0.209 | 0.3252 | 0.1 |
| 136 | 6.93 | 10.4 | 0.191 | 0.2968 | 0.1 |
| 137 | 6.98 | 10.4 | 0.357 | 0.2732 | 0.4 |
| 138 | 7.05 | 10.3 | 0.389 | 0.2877 | 0.4 |
| 139 | 7.13 | 10.3 | 0.353 | 0.2628 | 0.4 |
| 140 | 7.18 | 10.3 | 0.311 | 0.2917 | 0.4 |
| 141 | 7.23 | 10.3 | 0.331 | 0.2960 | 0.3 |
| 142 | 7.28 | 10.3 | 0.352 | 0.3274 | 0.3 |
| 143 | 7.33 | 10.3 | 0.304 | 0.3156 | 0.2 |
| 144 | 7.39 | 10.2 | 0.365 | 0.3029 | 0.3 |
| 145 | 7.46 | 10.2 | 0.430 | 0.3001 | 0.6 |
| 146 | 7.51 | 10.2 | 0.379 | 0.2842 | 0.4 |
| 147 | 7.56 | 10.2 | 0.446 | 0.2791 | 0.5 |
| 148 | 7.62 | 10.2 | 0.381 | 0.2948 | 0.4 |
| 149 | 7.70 | 10.1 | 0.309 | 0.2970 | 0.3 |
| 150 | 7.75 | 10.1 | 0.334 | 0.2902 | 0.4 |
| 151 | 7.87 | 10.1 | 0.321 | 0.2969 | 0.2 |
| 152 | 7.97 | 10.1 | 0.288 | 0.3171 | 0.2 |
| 153 | 8.05 | 10.0 | 0.411 | 0.3100 | 0.4 |
| 154 | 8.13 | 10.0 | 0.334 | 0.3005 | 0.3 |
| 155 | 8.21 | 10.0 | 0.318 | 0.3025 | 0.3 |
| 156 | 8.30 | 9.9 | 0.435 | 0.3280 | 0.4 |
| 157 | 8.42 | 9.9 | 0.384 | 0.3533 | 0.4 |
| 158 | 8.54 | 9.9 | 0.380 | 0.3123 | 0.3 |
| 159 | 8.73 | 9.8 | 0.583 | 0.3256 | 1.0 |
| 160 | 8.93 | 9.7 | 0.782 | 0.3571 | 1.2 |
| 161 | 9.07 | 9.7 | 0.745 | 0.4599 | 0.9 |
| 162 | 9.23 | 9.6 | 0.582 | 0.4472 | 0.5 |

The heat capacity comes to 1.77 MJ/(m³ K), and the last column to 0.169 W/(m K). The mean mode moves at 0.35 km/s and has a width of 0.24 THz, against a mean spacing between branches of 9.60/162 = 0.059 THz. Weighted by the particle conductivity, the median speed is 1.31 km/s, the median lifetime 1.8 ps and the median mean free path 2.2 nm.

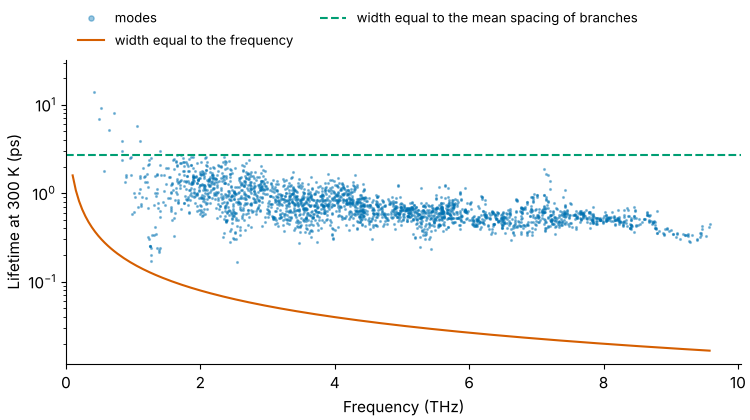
The lifetimes at 300 K of 2,500 modes of S40, picked at random from the mesh's distinct wave vectors. Modes below the dashed line overlap their neighbours, as do some above it where branches crowd. Below the solid line a mode would hardly oscillate, and none of those drawn lies there.

#### The conductivity

Conductivities are in W/(m K). x, y and z are the Cartesian axes in which the conventional cell's unit vectors are a = (1.000, 0.000, 0.000), b = (0.003, 1.000, 0.000), c = (0.006, 0.264, 0.964).

| T (K) | xx | yy | zz | yz | xz | xy | Mean as particles | Mean between branches | Mean in total | Width ÷ frequency, capped at 100%, mean by heat capacity |
| --- | --- | --- | --- | --- | --- | --- | --- | --- | --- | --- |
| 50 | 1.796 | 1.091 | 1.244 | 0.001 | −0.023 | 0.001 | 1.275 | 0.102 | 1.377 | 1.0% |
| 100 | 1.056 | 0.664 | 0.627 | 0.001 | −0.010 | 0.000 | 0.522 | 0.260 | 0.783 | 2.1% |
| 150 | 0.876 | 0.601 | 0.533 | 0.001 | −0.007 | 0.001 | 0.339 | 0.331 | 0.670 | 3.1% |
| 200 | 0.779 | 0.570 | 0.498 | 0.000 | −0.006 | 0.001 | 0.253 | 0.363 | 0.616 | 4.2% |
| 300 | 0.665 | 0.528 | 0.464 | −0.001 | −0.004 | 0.001 | 0.169 | 0.384 | 0.553 | 6.2% |
| 400 | 0.597 | 0.498 | 0.444 | −0.001 | −0.004 | 0.001 | 0.127 | 0.386 | 0.513 | 8.3% |
| 500 | 0.550 | 0.473 | 0.428 | −0.002 | −0.003 | 0.001 | 0.101 | 0.383 | 0.484 | 10.3% |
| 600 | 0.515 | 0.453 | 0.415 | −0.002 | −0.003 | 0.001 | 0.084 | 0.377 | 0.461 | 12.3% |
| 750 | 0.475 | 0.429 | 0.397 | −0.003 | −0.002 | 0.001 | 0.068 | 0.366 | 0.434 | 15.3% |
| 900 | 0.444 | 0.408 | 0.382 | −0.003 | −0.002 | 0.001 | 0.056 | 0.355 | 0.411 | 18.2% |

At 300 K the principal values are 0.464, 0.528 and 0.666, and the terms between branches give 69% of the mean. From 300 to 600 K the mean goes as T to the power −0.26, where particles with a classical heat capacity would give −1. The value at 50 K hangs on few modes, and is the least sure.

With the heat capacity C, the mean conductivity gives the diffusivity κ/C, which sets how fast a change of temperature spreads, and the effusivity √(κC), which sets how much heat a surface takes up.

| T (K) | κ (W/(m K)) | C (MJ/(m³ K)) | Diffusivity (mm²/s) | Effusivity (W √s/(m² K)) |
| --- | --- | --- | --- | --- |
| 100 | 0.783 | 1.26 | 0.622 | 990 |
| 300 | 0.553 | 1.77 | 0.313 | 990 |
| 600 | 0.461 | 1.84 | 0.251 | 920 |

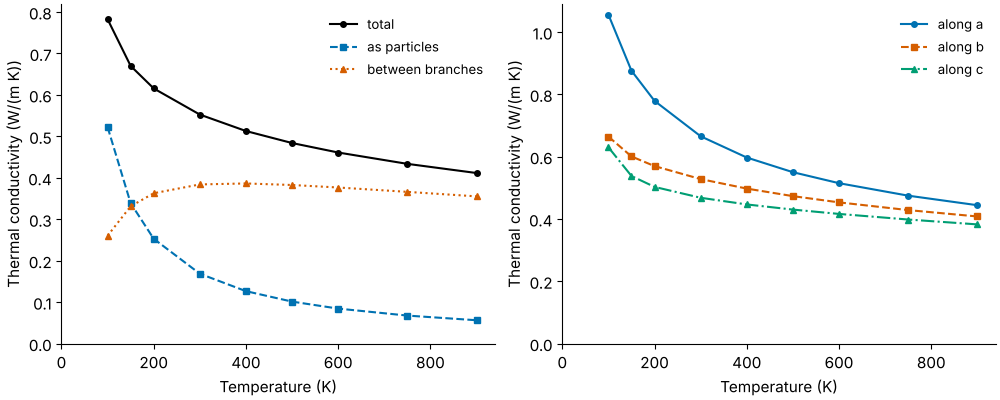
The lattice's thermal conductivity of S40, from the first run (on a mesh, with Lorentzian lines), as the mean over directions with its two parts (left), and in total along the conventional cell's axes (right).

#### Which phonons carry it

| Frequency (THz) | Particle conductivity at 300 K (mW/(m K)) |
| --- | --- |
| 0.00 to 0.48 | 10.3 |
| 0.48 to 0.96 | 49.4 |
| 0.96 to 1.44 | 28.8 |
| 1.44 to 1.92 | 25.8 |
| 1.92 to 2.41 | 14.7 |
| 2.41 to 2.89 | 5.1 |
| 2.89 to 3.37 | 2.4 |
| 3.37 to 3.85 | 2.8 |
| 3.85 to 4.33 | 3.3 |
| 4.33 to 4.81 | 4.6 |
| 4.81 to 5.29 | 3.3 |
| 5.29 to 5.77 | 2.5 |
| 5.77 to 6.25 | 2.4 |
| 6.25 to 6.73 | 1.7 |
| 6.73 to 7.22 | 1.9 |
| 7.22 to 7.70 | 2.8 |
| 7.70 to 8.18 | 2.0 |
| 8.18 to 8.66 | 1.3 |
| 8.66 to 9.14 | 2.2 |
| 9.14 to 9.62 | 1.4 |

| Mean free path up to (nm) | Share of the particle conductivity |
| --- | --- |
| 0.12 | 1.1% |
| 0.24 | 7.0% |
| 0.48 | 18.8% |
| 0.96 | 33.1% |
| 1.9 | 47.4% |
| 3.9 | 60.0% |
| 7.7 | 71.8% |
| 15 | 85.7% |

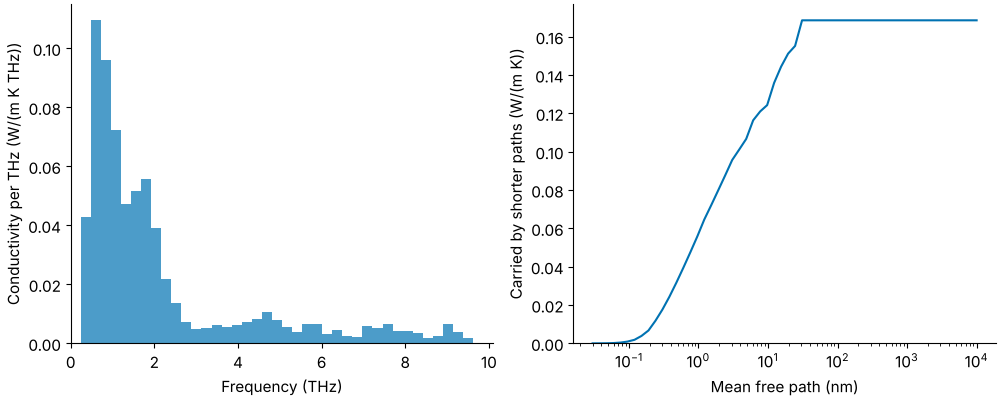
Which phonons of S40 carry the particle part of the conductivity at 300 K, by frequency (left) and accumulated over mean free path (right). Half of it comes from under 1.4 THz, and half from paths shorter than 2.2 nm.

Walls a distance L apart add a rate of about v/L to each mode. This is the mean conductivity with them, taking the terms between branches as unchanged, beside that of an isotopically pure crystal.

| T (K) | Large crystal | L = 10 nm | L = 30 nm | L = 100 nm | L = 1,000 nm | No isotopes |
| --- | --- | --- | --- | --- | --- | --- |
| 100 | 0.783 | 0.512 | 0.606 | 0.693 | 0.769 | 0.787 |
| 300 | 0.553 | 0.506 | 0.529 | 0.543 | 0.551 | 0.553 |
| 600 | 0.461 | 0.446 | 0.454 | 0.459 | 0.461 | 0.461 |

#### Convergence

At 300 K, as means over directions in W/(m K):

| Run | Wave vectors | Range of the constants (Å) | As particles | Between branches | Total |
| --- | --- | --- | --- | --- | --- |
| Main | 90 | 6.01 | 0.169 | 0.384 | 0.553 |
| Coarser mesh | 28 | 6.01 | 0.095 | 0.402 | 0.497 |
| Coarser mesh and shorter range | 28 | 4.92 | 0.095 | 0.402 | 0.497 |

The bar below also uses the test against r²SCAN+rVV10 that was made for the thermal expansion, in which the potential's harmonic forces were 0.98 times DFT's, and its anharmonic ones 0.97 times.

The runs' differences give an error bar on the mean at 300 K. Where the finer mesh gives more, what a mesh misses is taken to go as its spacing. The particle part goes as the harmonic constants to the power 3.5, over the square of the cubic ones, and the coherence roughly as the root of the harmonic ones. Scaling each set to match DFT's forces gives the last two rows.

| Source | Arithmetic | Change (W/(m K)) |
| --- | --- | --- |
| Mesh, carried on to an endless one | (0.553 − 0.497)/(∛(90/28) − 1) | 0.118 |
| Range of the constants | 0.497 − 0.497 | 0.000 |
| The potential against DFT, in the particle part | 0.169 × (0.97²/0.98^3.5 − 1) | 0.002 |
| The potential against DFT, in the coherence | 0.384 × (1/√0.98 − 1) | 0.004 |

The root of the sum of their squares is 0.118 W/(m K).

A finite mesh misses the longest sound waves, and relaxation times treat collisions that keep the crystal momentum as if they resisted the flow. Both tend to make the value too low, and leaving out four-phonon scattering and defects makes it too high.

### The polymorph's values

At 300 K the mean is 0.55 ± 0.12 W/(m K). That bar is the mean's alone, and covers the mesh and the range of the third-order constants, and the potential's difference from DFT. It doesn't cover the harmonic supercell's size, four-phonon scattering, the shift of frequencies with temperature or defects, which may matter more.

At 300 K S40 conducts 0.665, 0.528 and 0.468 W/(m K) along its conventional axes a, b and c. Half of its particle part comes from mean free paths under 2.2 nm, and grains of 30 nm would bring the mean down to 0.529 W/(m K).

In S40 a coarser mesh changes the value at 300 K by −10%, so it isn't converged to better than that. In S40 42% of the rms force at 300 K isn't harmonic, so its values at that temperature and above are rough. No separate long-range electric term is added to the phonons, so the splitting of longitudinal from transverse optical modes is missing at Γ and rough near it. The values are for a perfect crystal, and assume that the phase survives at each temperature.



Further known sources of error: the mesh of k-points or wave vectors.

## Inelastic neutron scattering of polymorph S40

The phonons here are calculated in the learned interatomic potential that was used for the structure search.

A neutron that creates a phonon loses that phonon's energy, so the scattering at each momentum transfer Q maps the spectrum. For one mode of angular frequency ω and eigenvector e, the strength is |Σ b·exp(−Q·U·Q/2)·(Q·e)/√m|²·(n + 1)·ħ/(2ω). Σ runs over the primitive cell's N atoms, b is the natural element's coherent scattering length in pymatgen's table, U the atom's mean square displacement, m its mass and n the mode's occupation. The dynamical matrix is taken at Q with the atoms' positions in its phases, so e already holds the phase factor through which the atoms interfere. S(Q, E) is the sum of the strengths in an energy bin, averaged over the directions of Q, and divided by N and by the bin's width. Modes under 0.1 THz are left out.

### Polymorph S40

The phonons are the learned potential's, from a supercell of 1890 atoms. In each of 40 shells of Q, 0.25 1/Å thick, 100 vectors were drawn at random. The table gives S(Q, E) in thousandths of fm² per meV and atom, averaged over ranges of Q in 1/Å. Empty rows are skipped. Below the optical modes the scattering comes from few of the vectors, and is the least sure. Warming fills the low modes, but its thermal factor also weakens every one-phonon line, so the warm spectrum can lie under the cold one at high energies.

| Energy (meV) | 20 K, Q 0 to 2 | 20 K, Q 2 to 4 | 20 K, Q 4 to 6 | 20 K, Q 6 to 8 | 20 K, Q 8 to 10 | 300 K, Q 2 to 10 |
| --- | --- | --- | --- | --- | --- | --- |
| 0.0 to 1.0 | 0.3 | 2.0 | 7.3 | 11.5 | 14.9 | 58.7 |
| 1.0 to 2.1 | 0.2 | 6.0 | 10.1 | 27.4 | 46.3 | 124.1 |
| 2.1 to 3.1 | 0.3 | 7.4 | 20.8 | 49.9 | 65.0 | 166.4 |
| 3.1 to 4.1 | 0.7 | 10.7 | 34.2 | 48.7 | 88.6 | 163.8 |
| 4.1 to 5.2 | 1.7 | 20.9 | 48.9 | 81.1 | 112.1 | 200.2 |
| 5.2 to 6.2 | 3.2 | 30.0 | 74.9 | 130.4 | 208.4 | 271.4 |
| 6.2 to 7.2 | 3.2 | 29.8 | 75.2 | 121.8 | 201.5 | 238.0 |
| 7.2 to 8.3 | 3.4 | 31.2 | 79.6 | 145.4 | 210.5 | 239.3 |
| 8.3 to 9.3 | 3.2 | 32.9 | 82.3 | 158.8 | 235.4 | 234.0 |
| 9.3 to 10.3 | 3.5 | 36.2 | 85.1 | 156.5 | 242.7 | 219.0 |
| 10.3 to 11.4 | 3.6 | 32.8 | 81.7 | 151.6 | 223.0 | 189.8 |
| 11.4 to 12.4 | 3.5 | 30.8 | 75.0 | 141.8 | 192.4 | 154.3 |
| 12.4 to 13.4 | 3.9 | 31.5 | 80.3 | 136.8 | 198.9 | 141.5 |
| 13.4 to 14.5 | 4.4 | 34.4 | 89.3 | 155.6 | 218.7 | 148.5 |
| 14.5 to 15.5 | 4.8 | 36.2 | 91.6 | 154.3 | 221.7 | 146.1 |
| 15.5 to 16.5 | 4.4 | 30.4 | 79.2 | 130.3 | 194.8 | 120.2 |
| 16.5 to 17.6 | 4.4 | 31.1 | 75.9 | 131.7 | 191.6 | 114.7 |
| 17.6 to 18.6 | 4.5 | 29.1 | 70.9 | 121.5 | 173.5 | 101.1 |
| 18.6 to 19.6 | 3.3 | 23.5 | 57.7 | 97.4 | 137.3 | 77.4 |
| 19.6 to 20.7 | 2.5 | 21.3 | 47.3 | 83.1 | 121.0 | 65.5 |
| 20.7 to 21.7 | 3.3 | 25.3 | 56.6 | 103.9 | 152.8 | 77.9 |
| 21.7 to 22.7 | 3.6 | 27.3 | 64.6 | 108.4 | 152.2 | 80.3 |
| 22.7 to 23.8 | 3.3 | 28.8 | 73.5 | 116.1 | 176.3 | 88.0 |
| 23.8 to 24.8 | 2.5 | 20.0 | 48.4 | 85.6 | 123.4 | 60.8 |
| 24.8 to 25.8 | 2.7 | 16.3 | 40.8 | 70.2 | 102.7 | 50.6 |
| 25.8 to 26.9 | 2.8 | 17.8 | 44.3 | 81.6 | 112.4 | 56.2 |
| 26.9 to 27.9 | 3.1 | 18.6 | 47.0 | 86.3 | 119.5 | 58.6 |
| 27.9 to 28.9 | 3.1 | 19.6 | 48.5 | 86.7 | 122.5 | 59.5 |
| 28.9 to 30.0 | 2.9 | 19.5 | 50.8 | 89.0 | 123.8 | 61.1 |
| 30.0 to 31.0 | 4.2 | 19.3 | 53.4 | 93.2 | 130.7 | 61.7 |
| 31.0 to 32.0 | 3.0 | 13.8 | 36.9 | 64.3 | 89.1 | 42.4 |
| 32.0 to 33.1 | 2.9 | 11.7 | 34.4 | 57.7 | 83.1 | 38.5 |
| 33.1 to 34.1 | 2.4 | 10.7 | 28.8 | 57.0 | 67.8 | 33.1 |
| 34.1 to 35.1 | 1.8 | 9.0 | 24.2 | 39.4 | 53.9 | 25.2 |
| 35.1 to 36.1 | 1.1 | 5.5 | 15.6 | 28.0 | 36.5 | 17.0 |
| 36.1 to 37.2 | 0.8 | 4.6 | 11.8 | 19.4 | 29.1 | 12.7 |
| 37.2 to 38.2 | 0.6 | 4.2 | 11.2 | 18.1 | 26.0 | 11.1 |
| 38.2 to 39.2 | 0.4 | 2.4 | 6.1 | 11.1 | 17.0 | 6.7 |
| 39.2 to 40.3 | 0.1 | 0.9 | 2.7 | 4.8 | 6.7 | 2.8 |

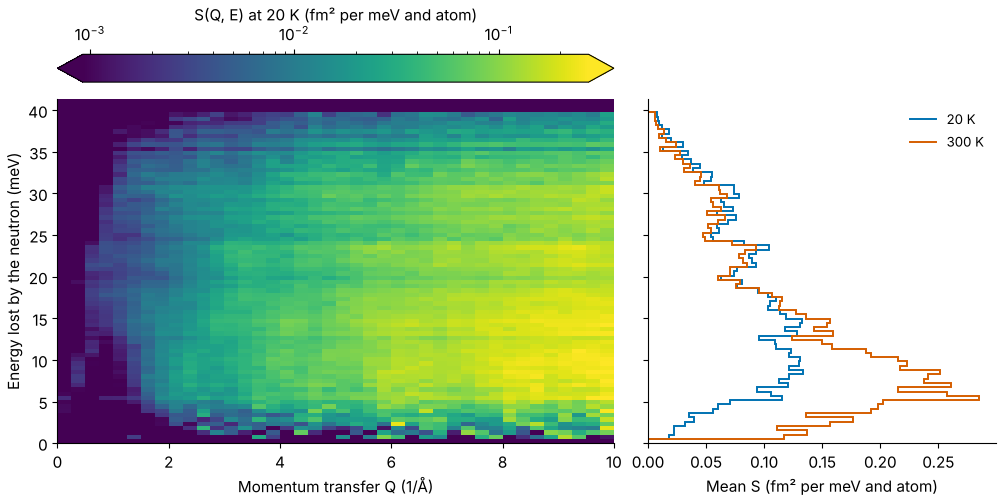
The coherent one-phonon scattering by a powder of S40 at 20 K (left, on a logarithmic scale), and its mean over Q from 2 to 10 1/Å at two temperatures (right). The speckle comes from sampling 100 vectors in each shell of Q.

These are the peaks of the mean spectrum at 20 K. A peak is a bin, 0.52 meV wide, that stands over three combined standard errors above the dip between it and any higher one. The search starts after the first bin that lies wholly above 0.1 THz, and at most the ten highest are listed.

| Energy (meV) | THz | S (fm² per meV and atom) | Standard error of S over ten batches of directions |
| --- | --- | --- | --- |
| 5.4 | 1.31 | 0.1157 | ±0.0026 |
| 8.5 | 2.06 | 0.1334 | ±0.0022 |
| 13.2 | 3.18 | 0.1283 | ±0.0018 |
| 14.7 | 3.56 | 0.1328 | ±0.0020 |
| 23.5 | 5.68 | 0.1041 | ±0.0013 |
| 27.1 | 6.56 | 0.0761 | ±0.0016 |
| 28.1 | 6.81 | 0.0733 | ±0.0006 |
| 29.7 | 7.18 | 0.0785 | ±0.0022 |
| 33.3 | 8.05 | 0.0449 | ±0.0013 |
| 34.9 | 8.43 | 0.0341 | ±0.0011 |

### Limits

As a test, six supercells were drawn from the harmonic phonons' own distribution of displacements, with zero-point motion. This is the rms force that the harmonic constants miss in them, as a share of the whole, at the first of 100, 300 and 600 K where it passes 40%. The test's supercell is smaller than the phonons', and has harmonic constants of its own. A large share need not shift an element's mean frequency much.

| T (K) | All atoms of S40 | F | Na | Sr | Te |
| --- | --- | --- | --- | --- | --- |
| 300 | 42% | 49% | 41% | 45% | 30% |

The bars cover the sampling alone. Incoherent scattering, absorption, scattering by several phonons and the modes' widths are left out, as is which Q and E an instrument can reach. In S40 42% of the rms force at 300 K isn't harmonic, so its values at that temperature and above are rough. No separate long-range electric term is added to the phonons, so the splitting of longitudinal from transverse optical modes is missing at Γ and rough near it.

## Powder patterns and thermal motion of polymorph S40

DFT here is VASP in r²SCAN+rVV10.

The phonons here are calculated in the learned interatomic potential that was used for the structure search.

A powder pattern is how a laboratory would recognise the phase. The lines' places follow from the cell by Bragg's law, λ = 2d sin θ, and their strengths from the structure factor F = Σ f·exp(−2π² g·U·g)·exp(2πi g·r), summed over the atoms. Here g is the reciprocal vector of length 1/d, r an atom's place, U its tensor of mean square displacements, and f its scattering strength. For X-rays f starts at the atomic number and falls with sin θ/λ, and for neutrons it's a fixed length, which doesn't grow with the atomic number. Both come from standard tables for neutral, natural atoms. The wavelength is set to λ = 1.5406 Å (copper Kα₁) throughout.

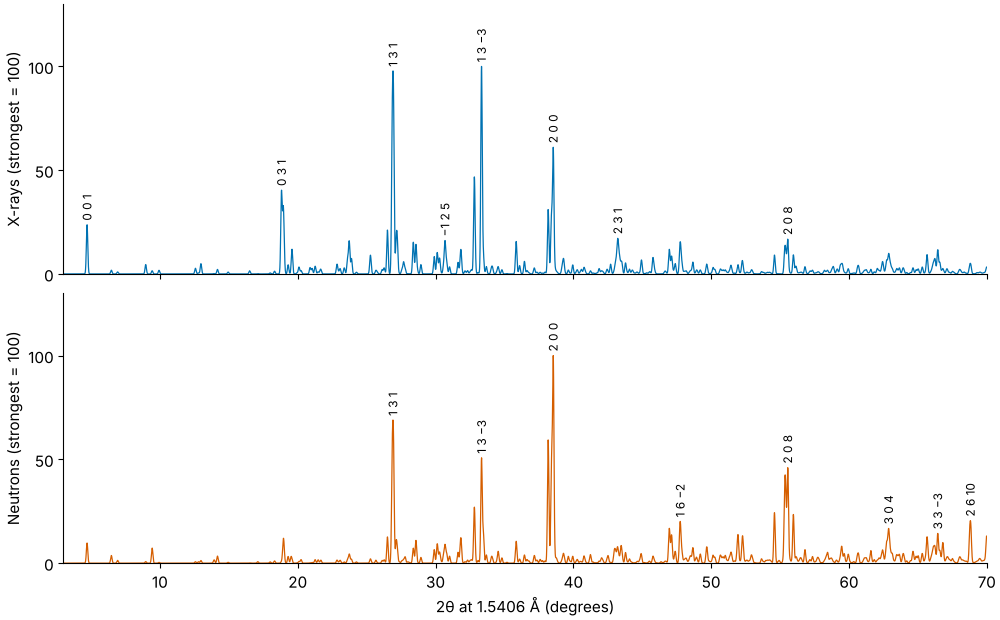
The calculated powder pattern of S40, for X-rays (top) and neutrons (bottom). Lines are given a full width of 0.12°, and some strong peaks are labelled, in the conventional cell of S40, by the reflection that adds the most at their top.

### Polymorph S40

DFT's static cell, in P1, has a = 4.625, b = 14.002 and c = 19.260 Å, with α = 74.7°, β = 89.7° and γ = 89.9°. The thermal strain comes from the learned potential's phonons in twelve strained cells. To first order it is the elastic compliance times Σ E·γ/V, where E is a mode's energy with its zero-point part, γ its Grüneisen tensor and V the volume. At 300 K that gives 0.92%, 0.97% and 0.83% along a, b and c. The cell then has a = 4.668, b = 14.138 and c = 19.419 Å, with α = 74.6°, β = 90.0° and γ = 90.1°, which is 2.7% larger in volume. The fractional coordinates are left as DFT's.

#### Thermal motion

An atom of mass m has U = Σ E·e·e*/(m·ω²), averaged over the mesh's wave vectors and summed over the branches, where E is a mode's energy with its zero-point part and e the atom's part of its eigenvector. These come from the learned potential's harmonic phonons, on a mesh of 16×6×4. A finite mesh misses a little of the longest waves' motion. At 300 K the distinct sites have the following, in Å², with B = 8π²U for the mean.

| Element and Wyckoff letter | x | y | z | Least U | Middle | Greatest | Mean U | B |
| --- | --- | --- | --- | --- | --- | --- | --- | --- |
| F a | 0.9846 | 0.3382 | 0.0021 | 0.0111 | 0.0160 | 0.0498 | 0.0256 | 2.02 |
| F a | 0.5372 | 0.8331 | 0.0741 | 0.0125 | 0.0171 | 0.0203 | 0.0166 | 1.31 |
| F a | 0.0330 | 0.5180 | 0.5022 | 0.0121 | 0.0139 | 0.0145 | 0.0135 | 1.06 |
| F a | 0.0264 | 0.4257 | 0.7552 | 0.0126 | 0.0135 | 0.0149 | 0.0137 | 1.08 |
| F a | 0.0332 | 0.9979 | 0.9881 | 0.0118 | 0.0129 | 0.0139 | 0.0128 | 1.01 |
| F a | 0.5394 | 0.5228 | 0.0719 | 0.0118 | 0.0132 | 0.0269 | 0.0173 | 1.37 |
| F a | 0.0333 | 0.1854 | 0.4953 | 0.0126 | 0.0132 | 0.0199 | 0.0152 | 1.20 |
| F a | 0.0306 | 0.0933 | 0.7457 | 0.0123 | 0.0129 | 0.0136 | 0.0129 | 1.02 |
| F a | 0.0320 | 0.6850 | 0.9996 | 0.0122 | 0.0141 | 0.0166 | 0.0143 | 1.13 |
| F a | 0.0357 | 0.9047 | 0.2473 | 0.0129 | 0.0182 | 0.0402 | 0.0238 | 1.88 |
| F a | 0.0326 | 0.8500 | 0.5007 | 0.0123 | 0.0128 | 0.0156 | 0.0136 | 1.07 |
| F a | 0.0286 | 0.7604 | 0.7494 | 0.0122 | 0.0125 | 0.0153 | 0.0133 | 1.05 |
| Na a | 0.5335 | 0.6966 | 0.0256 | 0.0157 | 0.0162 | 0.0620 | 0.0313 | 2.47 |
| Na a | 0.5325 | 0.5138 | 0.5114 | 0.0123 | 0.0171 | 0.0198 | 0.0164 | 1.30 |
| Na a | 0.0348 | 0.8301 | 0.0369 | 0.0148 | 0.0182 | 0.0384 | 0.0238 | 1.88 |
| Na a | 0.5259 | 0.4264 | 0.7559 | 0.0124 | 0.0223 | 0.0261 | 0.0203 | 1.60 |
| Na a | 0.0279 | 0.5945 | 0.7555 | 0.0130 | 0.0219 | 0.0228 | 0.0192 | 1.52 |
| Na a | 0.0291 | 0.4698 | 0.6315 | 0.0146 | 0.0204 | 0.0212 | 0.0188 | 1.48 |
| Na a | 0.0146 | 0.3894 | 0.8798 | 0.0132 | 0.0204 | 0.0350 | 0.0229 | 1.80 |
| Na a | 0.0324 | 0.6831 | 0.5111 | 0.0130 | 0.0177 | 0.0197 | 0.0168 | 1.32 |
| Na a | 0.0384 | 0.2497 | 0.3606 | 0.0211 | 0.0281 | 0.0328 | 0.0273 | 2.16 |
| Na a | 0.5667 | 0.3078 | 0.0855 | 0.0195 | 0.0244 | 0.0463 | 0.0301 | 2.38 |
| Na a | 0.5331 | 0.1819 | 0.4944 | 0.0127 | 0.0198 | 0.0305 | 0.0210 | 1.66 |
| Na a | 0.5308 | 0.0917 | 0.7462 | 0.0120 | 0.0196 | 0.0236 | 0.0184 | 1.45 |
| Na a | 0.0298 | 0.2576 | 0.7519 | 0.0140 | 0.0201 | 0.0212 | 0.0184 | 1.46 |
| Na a | 0.0310 | 0.1364 | 0.6216 | 0.0136 | 0.0214 | 0.0217 | 0.0189 | 1.49 |
| Na a | 0.0308 | 0.0318 | 0.8684 | 0.0118 | 0.0194 | 0.0216 | 0.0176 | 1.39 |
| Na a | 0.0338 | 0.3461 | 0.5058 | 0.0137 | 0.0188 | 0.0200 | 0.0175 | 1.38 |
| Na a | 0.0353 | 0.8755 | 0.3718 | 0.0147 | 0.0210 | 0.0219 | 0.0192 | 1.52 |
| Na a | 0.5339 | 0.9787 | 0.9929 | 0.0130 | 0.0149 | 0.0165 | 0.0148 | 1.17 |
| Na a | 0.5327 | 0.8546 | 0.5000 | 0.0123 | 0.0173 | 0.0271 | 0.0189 | 1.49 |
| Na a | 0.5286 | 0.7586 | 0.7521 | 0.0123 | 0.0178 | 0.0273 | 0.0191 | 1.51 |
| Na a | 0.0297 | 0.9262 | 0.7455 | 0.0124 | 0.0198 | 0.0212 | 0.0178 | 1.40 |
| Na a | 0.0296 | 0.8083 | 0.6256 | 0.0130 | 0.0214 | 0.0224 | 0.0189 | 1.49 |
| Na a | 0.0293 | 0.7271 | 0.8781 | 0.0143 | 0.0208 | 0.0227 | 0.0193 | 1.52 |
| Na a | 0.0326 | 0.0197 | 0.4915 | 0.0137 | 0.0208 | 0.0246 | 0.0197 | 1.56 |
| Sr a | 0.5380 | 0.8336 | 0.2052 | 0.0115 | 0.0165 | 0.0213 | 0.0164 | 1.30 |
| Sr a | 0.0365 | 0.5727 | 0.3643 | 0.0103 | 0.0104 | 0.0113 | 0.0107 | 0.85 |
| Sr a | 0.5440 | 0.4842 | 0.2044 | 0.0099 | 0.0117 | 0.0146 | 0.0121 | 0.95 |
| Sr a | 0.0373 | 0.5071 | 0.0226 | 0.0095 | 0.0113 | 0.0143 | 0.0117 | 0.93 |
| Sr a | 0.0343 | 0.0826 | 0.2380 | 0.0105 | 0.0110 | 0.0131 | 0.0115 | 0.91 |
| Sr a | 0.0332 | 0.1649 | 0.0020 | 0.0100 | 0.0101 | 0.0111 | 0.0104 | 0.82 |
| Te a | 0.0413 | 0.6591 | 0.1894 | 0.0104 | 0.0136 | 0.0146 | 0.0128 | 1.01 |
| Te a | 0.5353 | 0.7238 | 0.3886 | 0.0098 | 0.0104 | 0.0127 | 0.0110 | 0.87 |
| Te a | 0.5300 | 0.6364 | 0.6308 | 0.0108 | 0.0110 | 0.0123 | 0.0114 | 0.90 |
| Te a | 0.5232 | 0.5493 | 0.8815 | 0.0116 | 0.0131 | 0.0151 | 0.0133 | 1.05 |
| Te a | 0.0505 | 0.3282 | 0.1874 | 0.0105 | 0.0133 | 0.0173 | 0.0137 | 1.08 |
| Te a | 0.5371 | 0.3990 | 0.3845 | 0.0105 | 0.0109 | 0.0115 | 0.0110 | 0.87 |
| Te a | 0.5307 | 0.3045 | 0.6276 | 0.0106 | 0.0111 | 0.0130 | 0.0116 | 0.91 |
| Te a | 0.5301 | 0.2111 | 0.8740 | 0.0103 | 0.0107 | 0.0154 | 0.0121 | 0.96 |
| Te a | 0.5349 | 0.0791 | 0.1197 | 0.0093 | 0.0106 | 0.0144 | 0.0114 | 0.90 |
| Te a | 0.5335 | 0.0594 | 0.3683 | 0.0112 | 0.0125 | 0.0183 | 0.0140 | 1.10 |
| Te a | 0.5309 | 0.9741 | 0.6200 | 0.0110 | 0.0112 | 0.0124 | 0.0115 | 0.91 |
| Te a | 0.5297 | 0.8817 | 0.8676 | 0.0102 | 0.0116 | 0.0144 | 0.0121 | 0.96 |

| T (K) | Mean U of F | Mean U of Na | Mean U of Sr | Mean U of Te |
| --- | --- | --- | --- | --- |
| 0 | 0.0048 | 0.0052 | 0.0020 | 0.0018 |
| 100 | 0.0070 | 0.0082 | 0.0044 | 0.0043 |
| 200 | 0.0113 | 0.0140 | 0.0082 | 0.0082 |
| 300 | 0.0161 | 0.0203 | 0.0121 | 0.0121 |
| 400 | 0.0210 | 0.0267 | 0.0161 | 0.0161 |
| 600 | 0.0311 | 0.0397 | 0.0241 | 0.0241 |
| 900 | 0.0463 | 0.0593 | 0.0360 | 0.0362 |

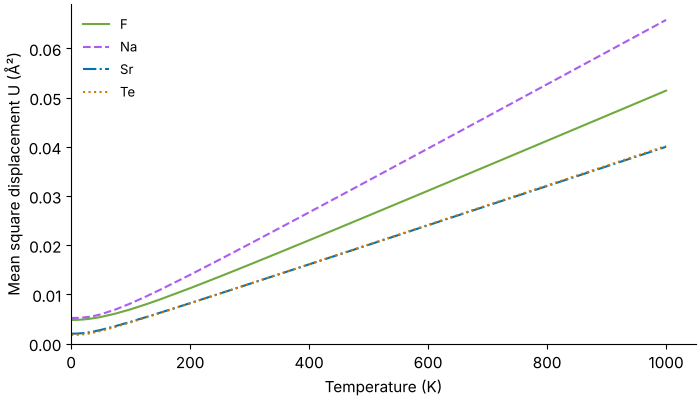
The harmonic mean square displacement along one direction in S40, averaged over directions and over each element's atoms. What remains at 0 K is zero-point motion.

#### The strongest X-ray line, worked through

For 2 0 0, d = 2.3340 Å, so 2θ = 38.54° and sin θ/λ = 0.2142 per Å. Each element's sum is over its atoms in the calculated cell of 54, and holds their phases and thermal factors.

| Element | f (electrons) | Sum, real part | Imaginary part |
| --- | --- | --- | --- |
| F | 6.46 | 10.318 | 4.003 |
| Na | 8.14 | 20.441 | 8.788 |
| Sr | 29.39 | 5.105 | 2.577 |
| Te | 40.76 | 10.444 | 4.742 |

Adding f times each sum gives |F| = 887.9 electrons. The line's strength is |F|² times the number of equivalent reflections, 2, times the Lorentz and polarisation factor (1 + cos²2θ)/(sin²θ·cos θ) = 15.7. Neutrons have the same form without the factor 1 + cos²2θ.

#### Lines

From 2θ = 3.1° to 70°, 366 distinct reflections reach 1% of the strongest for X-rays or for neutrons. These are the 150 strongest. Reflections that overlap are listed apart.

| h k l | d (Å) | 2θ (°) | Equivalents | X-ray F (electrons) | X-ray strength (strongest = 100) | Neutron F (fm) | Neutron strength (strongest = 100) |
| --- | --- | --- | --- | --- | --- | --- | --- |
| 0 0 1 | 18.7259 | 4.72 | 2 | 65.1 | 40.4 | 10.2 | 10.1 |
| 0 1 0 | 13.6334 | 6.48 | 2 | 24.8 | 3.1 | 8.6 | 3.9 |
| 0 1 −1 | 9.8502 | 8.97 | 2 | 54.2 | 7.7 | 5.3 | 0.8 |
| 0 0 2 | 9.3629 | 9.44 | 2 | 33.3 | 2.6 | 17.6 | 7.6 |
| 0 2 1 | 7.0319 | 12.58 | 2 | 59.2 | 4.6 | 7.2 | 0.7 |
| 0 2 0 | 6.8167 | 12.98 | 2 | 82.5 | 8.5 | 10.1 | 1.3 |
| 0 0 3 | 6.2420 | 14.18 | 2 | 59.8 | 3.7 | 18.1 | 3.6 |
| 0 3 1 | 4.7115 | 18.82 | 2 | 337.2 | 66.1 | 10.5 | 0.7 |
| 0 0 4 | 4.6815 | 18.94 | 2 | 266.5 | 40.8 | 35.3 | 7.7 |
| 1 0 0 | 4.6679 | 19.00 | 2 | 190.1 | 20.6 | 33.4 | 6.8 |
| 0 3 2 | 4.5941 | 19.31 | 2 | 116.7 | 7.5 | 23.8 | 3.4 |
| 1 0 −1 | 4.5296 | 19.58 | 2 | 136.5 | 10.0 | 6.6 | 0.3 |
| 1 0 1 | 4.5290 | 19.58 | 2 | 137.1 | 10.1 | 11.2 | 0.7 |
| 0 3 3 | 4.2480 | 20.90 | 2 | 105.6 | 5.2 | 5.8 | 0.2 |
| −1 2 1 | 3.8914 | 22.83 | 2 | 96.7 | 3.6 | 12.2 | 0.6 |
| 0 3 4 | 3.8026 | 23.37 | 2 | 115.9 | 5.0 | 12.4 | 0.6 |
| −1 2 2 | 3.7679 | 23.59 | 2 | 112.5 | 4.6 | 12.9 | 0.7 |
| 0 0 5 | 3.7452 | 23.74 | 2 | 267.3 | 25.7 | 31.1 | 3.9 |
| 0 3 −2 | 3.7197 | 23.90 | 2 | 184.2 | 12.0 | 19.9 | 1.6 |
| −1 2 3 | 3.5236 | 25.25 | 2 | 125.8 | 5.0 | 13.0 | 0.6 |
| 0 4 1 | 3.5216 | 25.27 | 2 | 113.0 | 4.0 | 15.4 | 0.8 |
| 1 2 3 | 3.5196 | 25.28 | 2 | 118.3 | 4.4 | 9.2 | 0.3 |
| 0 4 0 | 3.4083 | 26.12 | 2 | 110.4 | 3.6 | 20.2 | 1.4 |
| 0 1 −5 | 3.3894 | 26.27 | 2 | 113.2 | 3.7 | 20.5 | 1.4 |
| −1 1 4 | 3.3606 | 26.50 | 2 | 130.9 | 4.9 | 20.2 | 1.3 |
| 0 3 5 | 3.3596 | 26.51 | 2 | 305.5 | 26.6 | 56.8 | 10.4 |
| 1 1 4 | 3.3583 | 26.52 | 2 | 129.3 | 4.8 | 21.9 | 1.5 |
| −1 3 1 | 3.3181 | 26.85 | 2 | 482.0 | 64.4 | 95.7 | 28.8 |
| 1 3 1 | 3.3139 | 26.88 | 2 | 463.5 | 59.4 | 91.3 | 26.1 |
| 1 0 −4 | 3.3059 | 26.95 | 2 | 461.0 | 58.4 | 89.0 | 24.7 |
| 1 0 4 | 3.3051 | 26.96 | 2 | 471.5 | 61.1 | 91.2 | 25.9 |
| 0 3 −3 | 3.2834 | 27.14 | 2 | 272.0 | 20.1 | 54.0 | 9.0 |
| −1 3 2 | 3.2764 | 27.20 | 2 | 215.5 | 12.5 | 31.1 | 3.0 |
| 1 3 2 | 3.2722 | 27.23 | 2 | 246.8 | 16.4 | 35.9 | 3.9 |
| −1 2 4 | 3.2216 | 27.67 | 2 | 142.2 | 5.3 | 18.0 | 1.0 |
| 1 2 4 | 3.2184 | 27.70 | 2 | 134.6 | 4.7 | 16.5 | 0.8 |
| 0 4 −1 | 3.2070 | 27.80 | 2 | 126.8 | 4.1 | 32.4 | 3.1 |
| −1 3 3 | 3.1437 | 28.37 | 2 | 227.6 | 12.8 | 34.8 | 3.4 |
| 1 3 3 | 3.1398 | 28.40 | 2 | 246.9 | 15.0 | 40.4 | 4.6 |
| 0 0 6 | 3.1210 | 28.58 | 2 | 312.8 | 23.7 | 63.9 | 11.4 |
| 1 −1 4 | 3.0833 | 28.93 | 2 | 126.9 | 3.8 | 22.2 | 1.3 |
| 1 1 −4 | 3.0830 | 28.94 | 2 | 124.1 | 3.6 | 23.0 | 1.4 |
| −1 1 5 | 2.9864 | 29.90 | 2 | 177.4 | 6.9 | 35.7 | 3.3 |
| 1 1 5 | 2.9846 | 29.91 | 2 | 184.8 | 7.5 | 37.9 | 3.7 |
| 0 3 6 | 2.9651 | 30.12 | 2 | 252.0 | 13.8 | 53.9 | 7.3 |
| 0 4 −2 | 2.9606 | 30.16 | 2 | 137.6 | 4.1 | 33.9 | 2.9 |
| −1 3 4 | 2.9499 | 30.27 | 2 | 176.5 | 6.7 | 32.5 | 2.6 |
| 1 3 4 | 2.9465 | 30.31 | 2 | 181.1 | 7.0 | 35.7 | 3.2 |
| −1 2 5 | 2.9128 | 30.67 | 2 | 230.9 | 11.1 | 38.0 | 3.5 |
| 1 2 5 | 2.9103 | 30.70 | 2 | 217.6 | 9.9 | 36.5 | 3.2 |
| 1 −3 2 | 2.9102 | 30.70 | 2 | 139.9 | 4.1 | 25.1 | 1.5 |
| 0 3 −4 | 2.8995 | 30.81 | 2 | 216.5 | 9.7 | 43.0 | 4.5 |
| 0 1 −6 | 2.8809 | 31.02 | 2 | 169.2 | 5.8 | 38.3 | 3.5 |
| 0 5 2 | 2.8266 | 31.63 | 2 | 220.2 | 9.5 | 48.6 | 5.4 |
| −1 4 1 | 2.8130 | 31.79 | 2 | 147.2 | 4.2 | 37.1 | 3.1 |
| −1 4 2 | 2.8102 | 31.82 | 2 | 142.7 | 3.9 | 31.2 | 2.2 |
| 1 4 1 | 2.8096 | 31.82 | 2 | 147.3 | 4.2 | 34.9 | 2.8 |
| 1 4 2 | 2.8067 | 31.86 | 2 | 153.0 | 4.5 | 34.6 | 2.7 |
| 0 5 1 | 2.8063 | 31.86 | 2 | 186.3 | 6.7 | 43.0 | 4.2 |
| −1 3 5 | 2.7282 | 32.80 | 2 | 484.2 | 42.3 | 82.1 | 14.5 |
| 1 3 5 | 2.7254 | 32.84 | 2 | 467.4 | 39.4 | 79.6 | 13.6 |
| 1 −3 3 | 2.6865 | 33.33 | 2 | 699.4 | 85.3 | 111.5 | 26.0 |
| 1 3 −3 | 2.6847 | 33.35 | 2 | 713.7 | 88.7 | 114.0 | 27.1 |
| 0 0 7 | 2.6751 | 33.47 | 2 | 287.7 | 14.3 | 83.5 | 14.5 |
| −1 3 6 | 2.5040 | 35.83 | 2 | 274.6 | 11.2 | 48.2 | 4.3 |
| 1 3 6 | 2.5017 | 35.87 | 2 | 293.9 | 12.8 | 50.0 | 4.6 |
| −1 4 5 | 2.4876 | 36.08 | 2 | 158.1 | 3.7 | 24.2 | 1.1 |
| 1 4 5 | 2.4849 | 36.12 | 2 | 159.5 | 3.7 | 25.1 | 1.1 |
| 1 −3 4 | 2.4637 | 36.44 | 2 | 181.6 | 4.7 | 30.1 | 1.6 |
| 1 3 −4 | 2.4624 | 36.46 | 2 | 164.9 | 3.9 | 24.9 | 1.1 |
| 0 6 2 | 2.3557 | 38.17 | 2 | 630.6 | 51.5 | 194.2 | 61.5 |
| 0 6 3 | 2.3440 | 38.37 | 2 | 330.3 | 14.0 | 76.7 | 9.5 |
| 0 0 8 | 2.3407 | 38.43 | 2 | 538.5 | 37.0 | 162.7 | 42.6 |
| 2 0 0 | 2.3340 | 38.54 | 2 | 887.9 | 100.0 | 249.9 | 100.0 |
| 0 6 4 | 2.2970 | 39.19 | 2 | 215.5 | 5.7 | 27.3 | 1.2 |
| −1 3 7 | 2.2921 | 39.27 | 2 | 220.8 | 5.9 | 36.5 | 2.1 |
| 1 3 7 | 2.2903 | 39.31 | 2 | 218.7 | 5.8 | 34.4 | 1.8 |
| 1 −3 5 | 2.2550 | 39.95 | 2 | 182.6 | 3.9 | 34.1 | 1.7 |
| 1 3 −5 | 2.2541 | 39.96 | 2 | 173.2 | 3.5 | 33.8 | 1.7 |
| 0 1 −8 | 2.2114 | 40.77 | 2 | 198.6 | 4.4 | 47.0 | 3.2 |
| 0 2 9 | 2.1558 | 41.87 | 2 | 204.1 | 4.4 | 27.2 | 1.0 |
| 0 3 9 | 2.1157 | 42.70 | 2 | 281.6 | 8.0 | 18.7 | 0.5 |
| −1 3 8 | 2.0994 | 43.05 | 2 | 206.0 | 4.2 | 43.1 | 2.4 |
| 1 3 8 | 2.0980 | 43.08 | 2 | 197.7 | 3.9 | 42.5 | 2.4 |
| −1 6 3 | 2.0958 | 43.13 | 2 | 200.1 | 4.0 | 21.7 | 0.6 |
| 1 6 3 | 2.0936 | 43.18 | 2 | 194.9 | 3.7 | 22.1 | 0.6 |
| 1 0 −8 | 2.0926 | 43.20 | 2 | 192.9 | 3.7 | 50.9 | 3.4 |
| −2 3 1 | 2.0925 | 43.20 | 2 | 273.3 | 7.3 | 7.1 | 0.1 |
| 1 0 8 | 2.0922 | 43.21 | 2 | 198.4 | 3.9 | 48.2 | 3.0 |
| 2 3 1 | 2.0904 | 43.25 | 2 | 284.5 | 7.9 | 7.7 | 0.1 |
| 2 0 −4 | 2.0890 | 43.28 | 2 | 231.5 | 5.3 | 31.2 | 1.3 |
| 2 0 4 | 2.0885 | 43.29 | 2 | 204.9 | 4.1 | 33.5 | 1.5 |
| 0 6 −2 | 2.0852 | 43.36 | 2 | 278.4 | 7.6 | 33.6 | 1.5 |
| 0 0 9 | 2.0807 | 43.46 | 2 | 223.2 | 4.8 | 68.6 | 6.1 |
| 0 3 −7 | 2.0774 | 43.53 | 2 | 263.0 | 6.7 | 38.9 | 2.0 |
| 1 −3 6 | 2.0662 | 43.78 | 2 | 203.3 | 3.9 | 41.5 | 2.2 |
| 1 3 −6 | 2.0655 | 43.79 | 2 | 206.2 | 4.1 | 44.9 | 2.6 |
| 0 6 7 | 2.0150 | 44.95 | 2 | 310.6 | 8.7 | 24.1 | 0.7 |
| 2 0 −5 | 1.9810 | 45.76 | 2 | 201.3 | 3.5 | 28.7 | 1.0 |
| 2 0 5 | 1.9806 | 45.78 | 2 | 230.2 | 4.6 | 28.4 | 1.0 |
| −1 6 6 | 1.9342 | 46.94 | 2 | 357.1 | 10.4 | 89.1 | 9.0 |
| 1 6 6 | 1.9323 | 46.99 | 2 | 357.9 | 10.4 | 90.5 | 9.3 |
| −1 3 9 | 1.9276 | 47.11 | 2 | 280.9 | 6.4 | 76.0 | 6.5 |
| 1 3 9 | 1.9264 | 47.14 | 2 | 300.5 | 7.3 | 81.2 | 7.4 |
| −2 3 5 | 1.9178 | 47.36 | 2 | 237.8 | 4.5 | 53.2 | 3.2 |
| 2 3 5 | 1.9158 | 47.42 | 2 | 248.8 | 4.9 | 55.7 | 3.4 |
| 1 −6 2 | 1.9046 | 47.71 | 2 | 331.8 | 8.7 | 83.0 | 7.6 |
| 1 6 −2 | 1.9032 | 47.75 | 2 | 336.1 | 8.9 | 82.8 | 7.5 |
| 2 −3 3 | 1.9029 | 47.76 | 2 | 220.5 | 3.8 | 52.1 | 3.0 |
| 2 3 −3 | 1.9017 | 47.79 | 2 | 219.2 | 3.8 | 52.1 | 3.0 |
| 0 6 8 | 1.9013 | 47.80 | 2 | 252.3 | 5.0 | 52.7 | 3.0 |
| 2 0 −6 | 1.8694 | 48.67 | 2 | 249.8 | 4.7 | 61.8 | 4.1 |
| 2 0 6 | 1.8689 | 48.68 | 2 | 253.7 | 4.8 | 58.1 | 3.6 |
| 2 0 −7 | 1.7589 | 51.94 | 2 | 247.0 | 4.0 | 87.0 | 7.2 |
| 2 0 7 | 1.7585 | 51.96 | 2 | 215.3 | 3.0 | 72.3 | 5.0 |
| 0 6 −5 | 1.7482 | 52.29 | 2 | 295.1 | 5.6 | 99.6 | 9.4 |
| 0 6 10 | 1.6798 | 54.59 | 2 | 481.2 | 13.4 | 161.6 | 23.0 |
| −2 6 2 | 1.6591 | 55.33 | 2 | 532.4 | 15.9 | 186.4 | 30.0 |
| 2 6 2 | 1.6570 | 55.41 | 2 | 494.2 | 13.7 | 177.5 | 27.1 |
| −2 6 3 | 1.6550 | 55.48 | 2 | 248.3 | 3.4 | 66.2 | 3.8 |
| 2 0 −8 | 1.6530 | 55.55 | 2 | 433.9 | 10.5 | 149.2 | 19.1 |
| 2 6 3 | 1.6528 | 55.56 | 2 | 300.7 | 5.0 | 81.8 | 5.7 |
| 2 0 8 | 1.6525 | 55.57 | 2 | 449.5 | 11.2 | 156.6 | 21.0 |
| 0 6 −6 | 1.6417 | 55.97 | 2 | 492.5 | 13.3 | 160.7 | 21.9 |
| 0 6 11 | 1.5775 | 58.46 | 2 | 205.6 | 2.1 | 73.9 | 4.3 |
| 2 0 9 | 1.5529 | 59.48 | 2 | 190.9 | 1.7 | 69.1 | 3.7 |
| −1 9 4 | 1.4869 | 62.40 | 2 | 331.9 | 4.7 | 63.5 | 2.9 |
| 1 9 4 | 1.4858 | 62.46 | 2 | 346.7 | 5.1 | 70.1 | 3.5 |
| 1 0 −12 | 1.4801 | 62.72 | 2 | 323.2 | 4.4 | 75.7 | 4.1 |
| 1 0 12 | 1.4799 | 62.73 | 2 | 311.1 | 4.1 | 72.5 | 3.7 |
| −3 3 1 | 1.4780 | 62.82 | 2 | 334.6 | 4.7 | 86.9 | 5.4 |
| 3 3 1 | 1.4769 | 62.87 | 2 | 299.0 | 3.8 | 76.2 | 4.1 |
| 3 0 −4 | 1.4767 | 62.89 | 2 | 309.4 | 4.0 | 77.4 | 4.2 |
| 3 0 4 | 1.4764 | 62.90 | 2 | 329.0 | 4.6 | 82.7 | 4.8 |
| 0 3 −11 | 1.4713 | 63.14 | 2 | 297.9 | 3.7 | 75.7 | 4.0 |
| −1 3 13 | 1.4211 | 65.65 | 2 | 387.2 | 5.7 | 68.3 | 3.1 |
| 1 3 13 | 1.4206 | 65.67 | 2 | 390.4 | 5.8 | 69.2 | 3.2 |
| −3 3 5 | 1.4125 | 66.10 | 2 | 358.4 | 4.9 | 78.4 | 4.1 |
| 3 3 5 | 1.4113 | 66.16 | 2 | 323.9 | 4.0 | 71.6 | 3.4 |
| 1 −9 1 | 1.4101 | 66.22 | 2 | 409.7 | 6.3 | 77.6 | 4.0 |
| 1 9 −1 | 1.4093 | 66.27 | 2 | 398.3 | 6.0 | 76.6 | 3.9 |
| 3 −3 3 | 1.4065 | 66.42 | 2 | 488.6 | 8.9 | 100.3 | 6.6 |
| 3 3 −3 | 1.4057 | 66.46 | 2 | 518.4 | 10.0 | 106.8 | 7.5 |
| 1 −3 11 | 1.4033 | 66.59 | 2 | 341.3 | 4.3 | 63.8 | 2.7 |
| 1 3 −11 | 1.4032 | 66.59 | 2 | 331.7 | 4.1 | 62.8 | 2.6 |
| 2 −6 5 | 1.3997 | 66.78 | 2 | 252.7 | 2.4 | 92.3 | 5.5 |
| 2 6 −5 | 1.3987 | 66.83 | 2 | 243.2 | 2.2 | 96.8 | 6.1 |
| −2 6 10 | 1.3641 | 68.76 | 2 | 393.6 | 5.4 | 147.3 | 13.6 |
| 2 6 10 | 1.3627 | 68.84 | 2 | 417.7 | 6.1 | 155.6 | 15.1 |
| 2 −6 6 | 1.3432 | 69.98 | 2 | 404.6 | 5.5 | 148.5 | 13.5 |

### Limits

As a test, six supercells were drawn from the harmonic phonons' own distribution of displacements, with zero-point motion. This is the rms force that the harmonic constants miss in them, as a share of the whole, at the first of 100, 300 and 600 K where it passes 40%. The test's supercell is smaller than the phonons', and has harmonic constants of its own. A large share need not shift an element's mean frequency much.

| T (K) | All atoms of S40 | F | Na | Sr | Te |
| --- | --- | --- | --- | --- | --- |
| 300 | 42% | 49% | 41% | 45% | 30% |

Texture, absorption, anomalous scattering and diffuse scattering are left out. In S40 42% of the rms force at 300 K isn't harmonic, so its values at that temperature and above are rough. No separate long-range electric term is added to the phonons, so the splitting of longitudinal from transverse optical modes is missing at Γ and rough near it.

## Local structure and the atoms' vibrations of polymorph S40

The phonons here are calculated in the learned interatomic potential that was used for the structure search.

Total scattering and X-ray absorption fine structure see distances between atoms, blurred by vibration. Neighbours tend to move together, so the blur is less than their separate motions would give. For two atoms joined by the unit vector d, the mean square relative displacement is σ² = d·U₁·d + d·U₂·d − 2⟨(d·u₁)(d·u₂)⟩, where U is an atom's own mean square displacement and the last term is summed over all the phonons with their phases.

### Polymorph S40

The phonons are the learned potential's, from a supercell of 1890 atoms and a mesh of 16×6×4 wave vectors. Distances are those of its static structure, with no thermal expansion.

#### Near contacts

Each row is a set of contacts that symmetry makes equal, in the first shell of its two elements. Two elements are listed if their shortest distance is within 1.25 times the larger of their nearest-neighbour distances. A shell ends at the widest gap in their distances that begins within 1.35 times the shortest. σ² is in Å². The last column is the share of the two atoms' separate motion at 300 K that their moving together removes.

| Pair | Length (Å) | In the primitive cell | σ² at 20 K | σ² at 100 K | σ² at 200 K | σ² at 300 K | σ² at 450 K | σ² at 600 K | Correlation |
| --- | --- | --- | --- | --- | --- | --- | --- | --- | --- |
| Na–F | 2.215 | 1 | 0.0060 | 0.0064 | 0.0083 | 0.0110 | 0.0154 | 0.0200 | 61% |
| Na–F | 2.238 | 1 | 0.0061 | 0.0066 | 0.0086 | 0.0115 | 0.0161 | 0.0210 | 55% |
| Na–F | 2.270 | 1 | 0.0067 | 0.0073 | 0.0099 | 0.0134 | 0.0191 | 0.0249 | 54% |
| Na–F | 2.286 | 1 | 0.0067 | 0.0074 | 0.0101 | 0.0136 | 0.0194 | 0.0253 | 46% |
| Na–F | 2.289 | 1 | 0.0068 | 0.0075 | 0.0103 | 0.0140 | 0.0200 | 0.0261 | 46% |
| Na–F | 2.296 | 1 | 0.0071 | 0.0081 | 0.0114 | 0.0155 | 0.0223 | 0.0292 | 47% |
| Na–F | 2.298 | 1 | 0.0068 | 0.0075 | 0.0104 | 0.0141 | 0.0200 | 0.0262 | 43% |
| Na–F | 2.302 | 1 | 0.0068 | 0.0076 | 0.0105 | 0.0143 | 0.0204 | 0.0267 | 43% |
| Na–F | 2.304 | 1 | 0.0070 | 0.0080 | 0.0114 | 0.0156 | 0.0224 | 0.0294 | 46% |
| Na–F | 2.304 | 1 | 0.0072 | 0.0080 | 0.0112 | 0.0153 | 0.0219 | 0.0287 | 44% |
| Na–F | 2.304 | 2 | 0.0068 | 0.0076 | 0.0105 | 0.0142 | 0.0202 | 0.0265 | 41% |
| Na–F | 2.305 | 2 | 0.0069 | 0.0077 | 0.0108 | 0.0147 | 0.0210 | 0.0275 | 42% |
| Na–F | 2.305 | 2 | 0.0069 | 0.0076 | 0.0106 | 0.0144 | 0.0205 | 0.0269 | 41% |
| Na–F | 2.305 | 2 | 0.0069 | 0.0076 | 0.0106 | 0.0144 | 0.0205 | 0.0268 | 42% |
| Na–F | 2.306 | 1 | 0.0069 | 0.0077 | 0.0106 | 0.0144 | 0.0206 | 0.0270 | 42% |
| Na–F | 2.309 | 1 | 0.0069 | 0.0077 | 0.0107 | 0.0145 | 0.0207 | 0.0272 | 43% |
| Na–F | 2.309 | 1 | 0.0073 | 0.0082 | 0.0116 | 0.0159 | 0.0227 | 0.0298 | 44% |
| Na–F | 2.311 | 1 | 0.0069 | 0.0077 | 0.0106 | 0.0144 | 0.0206 | 0.0270 | 41% |
| Na–F | 2.312 | 1 | 0.0069 | 0.0077 | 0.0107 | 0.0145 | 0.0207 | 0.0271 | 41% |
| Na–F | 2.313 | 1 | 0.0073 | 0.0082 | 0.0116 | 0.0159 | 0.0228 | 0.0298 | 44% |
| Na–F | 2.318 | 1 | 0.0072 | 0.0080 | 0.0113 | 0.0155 | 0.0222 | 0.0291 | 40% |
| Na–F | 2.321 | 1 | 0.0072 | 0.0081 | 0.0115 | 0.0157 | 0.0224 | 0.0294 | 40% |
| Na–F | 2.322 | 1 | 0.0073 | 0.0082 | 0.0116 | 0.0158 | 0.0227 | 0.0298 | 41% |
| Na–F | 2.328 | 1 | 0.0075 | 0.0085 | 0.0121 | 0.0166 | 0.0239 | 0.0313 | 40% |
| Na–F | 2.329 | 1 | 0.0084 | 0.0100 | 0.0150 | 0.0210 | 0.0304 | 0.0400 | 39% |
| Na–F | 2.333 | 1 | 0.0074 | 0.0084 | 0.0120 | 0.0164 | 0.0236 | 0.0309 | 38% |
| Na–F | 2.334 | 1 | 0.0073 | 0.0084 | 0.0120 | 0.0165 | 0.0238 | 0.0312 | 39% |
| Na–F | 2.334 | 1 | 0.0077 | 0.0088 | 0.0127 | 0.0175 | 0.0252 | 0.0331 | 39% |
| Na–F | 2.337 | 1 | 0.0075 | 0.0085 | 0.0122 | 0.0168 | 0.0242 | 0.0317 | 37% |
| Na–F | 2.339 | 1 | 0.0074 | 0.0084 | 0.0120 | 0.0164 | 0.0236 | 0.0310 | 37% |
| Na–F | 2.346 | 1 | 0.0078 | 0.0095 | 0.0143 | 0.0199 | 0.0288 | 0.0379 | 39% |
| Na–F | 2.352 | 1 | 0.0087 | 0.0110 | 0.0171 | 0.0242 | 0.0352 | 0.0464 | 43% |
| Na–F | 2.356 | 1 | 0.0083 | 0.0099 | 0.0149 | 0.0207 | 0.0301 | 0.0396 | 38% |
| Na–F | 2.359 | 1 | 0.0092 | 0.0115 | 0.0180 | 0.0255 | 0.0372 | 0.0492 | 45% |
| Na–F | 2.359 | 1 | 0.0086 | 0.0103 | 0.0156 | 0.0218 | 0.0317 | 0.0417 | 35% |
| Na–F | 2.361 | 1 | 0.0078 | 0.0090 | 0.0131 | 0.0182 | 0.0262 | 0.0345 | 34% |
| Na–F | 2.365 | 1 | 0.0079 | 0.0092 | 0.0136 | 0.0188 | 0.0272 | 0.0357 | 32% |
| Na–F | 2.372 | 1 | 0.0086 | 0.0105 | 0.0160 | 0.0224 | 0.0325 | 0.0429 | 35% |
| Na–F | 2.373 | 1 | 0.0082 | 0.0096 | 0.0142 | 0.0198 | 0.0286 | 0.0377 | 31% |
| Na–F | 2.386 | 1 | 0.0095 | 0.0121 | 0.0190 | 0.0270 | 0.0394 | 0.0521 | 31% |
| Na–F | 2.388 | 1 | 0.0082 | 0.0097 | 0.0144 | 0.0201 | 0.0291 | 0.0384 | 29% |
| Na–F | 2.417 | 1 | 0.0102 | 0.0136 | 0.0221 | 0.0316 | 0.0464 | 0.0613 | 22% |
| Na–F | 2.431 | 1 | 0.0093 | 0.0116 | 0.0182 | 0.0257 | 0.0375 | 0.0494 | 21% |
| Na–F | 2.436 | 1 | 0.0088 | 0.0108 | 0.0166 | 0.0234 | 0.0341 | 0.0449 | 18% |
| Na–F | 2.441 | 1 | 0.0089 | 0.0111 | 0.0172 | 0.0243 | 0.0353 | 0.0466 | 20% |
| Na–F | 2.467 | 1 | 0.0131 | 0.0214 | 0.0376 | 0.0548 | 0.0811 | 0.1076 | 6% |
| Na–F | 2.545 | 1 | 0.0125 | 0.0185 | 0.0316 | 0.0458 | 0.0677 | 0.0897 | −2% |
| Sr–F | 2.412 | 1 | 0.0041 | 0.0044 | 0.0058 | 0.0077 | 0.0108 | 0.0141 | 65% |
| Sr–F | 2.419 | 1 | 0.0040 | 0.0044 | 0.0058 | 0.0077 | 0.0109 | 0.0142 | 65% |
| Sr–F | 2.434 | 1 | 0.0041 | 0.0045 | 0.0061 | 0.0081 | 0.0115 | 0.0150 | 62% |
| Sr–F | 2.449 | 1 | 0.0047 | 0.0054 | 0.0077 | 0.0106 | 0.0152 | 0.0199 | 57% |
| Sr–F | 2.473 | 1 | 0.0045 | 0.0051 | 0.0071 | 0.0097 | 0.0138 | 0.0180 | 57% |
| Sr–F | 2.501 | 1 | 0.0046 | 0.0055 | 0.0079 | 0.0109 | 0.0157 | 0.0206 | 51% |
| Sr–F | 2.514 | 1 | 0.0050 | 0.0058 | 0.0084 | 0.0116 | 0.0167 | 0.0219 | 53% |
| Sr–F | 2.541 | 1 | 0.0058 | 0.0074 | 0.0116 | 0.0164 | 0.0238 | 0.0314 | 45% |
| Sr–F | 2.546 | 1 | 0.0053 | 0.0066 | 0.0099 | 0.0138 | 0.0200 | 0.0264 | 47% |
| Sr–F | 2.551 | 1 | 0.0055 | 0.0065 | 0.0098 | 0.0136 | 0.0197 | 0.0260 | 44% |
| Sr–F | 2.705 | 1 | 0.0111 | 0.0228 | 0.0421 | 0.0621 | 0.0924 | 0.1229 | −19% |
| Sr–F | 2.721 | 1 | 0.0117 | 0.0247 | 0.0458 | 0.0676 | 0.1007 | 0.1339 | −23% |
| Te–F | 3.567 | 1 | 0.0056 | 0.0075 | 0.0118 | 0.0168 | 0.0245 | 0.0323 | 51% |
| Te–F | 3.601 | 1 | 0.0051 | 0.0069 | 0.0109 | 0.0154 | 0.0224 | 0.0295 | 38% |
| Te–F | 3.620 | 1 | 0.0058 | 0.0082 | 0.0134 | 0.0191 | 0.0280 | 0.0370 | 31% |
| Te–F | 3.636 | 1 | 0.0056 | 0.0074 | 0.0116 | 0.0165 | 0.0241 | 0.0318 | 39% |
| Te–F | 3.680 | 1 | 0.0057 | 0.0076 | 0.0121 | 0.0172 | 0.0251 | 0.0332 | 38% |
| Te–F | 3.734 | 1 | 0.0064 | 0.0089 | 0.0147 | 0.0210 | 0.0309 | 0.0409 | 39% |
| Te–F | 3.756 | 1 | 0.0056 | 0.0074 | 0.0117 | 0.0166 | 0.0242 | 0.0319 | 43% |
| Te–F | 3.757 | 1 | 0.0065 | 0.0091 | 0.0150 | 0.0216 | 0.0317 | 0.0420 | 40% |
| Te–F | 3.774 | 1 | 0.0060 | 0.0082 | 0.0133 | 0.0189 | 0.0278 | 0.0367 | 38% |
| Te–F | 3.803 | 1 | 0.0053 | 0.0070 | 0.0110 | 0.0156 | 0.0227 | 0.0299 | 34% |
| Te–F | 3.829 | 1 | 0.0053 | 0.0071 | 0.0111 | 0.0157 | 0.0229 | 0.0302 | 33% |
| Te–F | 3.841 | 1 | 0.0058 | 0.0079 | 0.0127 | 0.0181 | 0.0265 | 0.0350 | 41% |
| Te–F | 3.867 | 1 | 0.0058 | 0.0081 | 0.0130 | 0.0186 | 0.0272 | 0.0360 | 34% |
| Te–F | 3.880 | 1 | 0.0055 | 0.0071 | 0.0110 | 0.0156 | 0.0227 | 0.0300 | 36% |
| Te–F | 3.883 | 1 | 0.0055 | 0.0071 | 0.0110 | 0.0156 | 0.0227 | 0.0300 | 36% |
| Te–F | 3.890 | 1 | 0.0068 | 0.0104 | 0.0176 | 0.0254 | 0.0374 | 0.0496 | 39% |
| Te–F | 3.895 | 1 | 0.0055 | 0.0071 | 0.0112 | 0.0158 | 0.0230 | 0.0303 | 34% |
| Te–F | 3.896 | 1 | 0.0058 | 0.0083 | 0.0135 | 0.0193 | 0.0283 | 0.0375 | 32% |
| Te–F | 3.900 | 1 | 0.0055 | 0.0071 | 0.0112 | 0.0158 | 0.0230 | 0.0304 | 34% |
| Te–F | 3.902 | 1 | 0.0055 | 0.0072 | 0.0112 | 0.0159 | 0.0231 | 0.0305 | 36% |
| Te–F | 3.906 | 1 | 0.0056 | 0.0072 | 0.0113 | 0.0159 | 0.0232 | 0.0306 | 36% |
| Te–F | 3.914 | 1 | 0.0053 | 0.0071 | 0.0111 | 0.0158 | 0.0230 | 0.0303 | 34% |
| Te–F | 3.920 | 1 | 0.0054 | 0.0071 | 0.0110 | 0.0156 | 0.0227 | 0.0300 | 36% |
| Te–F | 3.937 | 1 | 0.0067 | 0.0098 | 0.0165 | 0.0238 | 0.0350 | 0.0463 | 30% |
| Te–F | 3.938 | 1 | 0.0058 | 0.0076 | 0.0121 | 0.0172 | 0.0252 | 0.0333 | 32% |
| Te–F | 3.939 | 1 | 0.0054 | 0.0073 | 0.0116 | 0.0164 | 0.0239 | 0.0316 | 33% |
| Te–F | 3.945 | 1 | 0.0055 | 0.0071 | 0.0112 | 0.0158 | 0.0231 | 0.0304 | 35% |
| Te–F | 3.946 | 1 | 0.0053 | 0.0072 | 0.0113 | 0.0160 | 0.0234 | 0.0309 | 33% |
| Te–F | 3.953 | 1 | 0.0055 | 0.0073 | 0.0115 | 0.0163 | 0.0238 | 0.0314 | 32% |
| Te–F | 3.955 | 1 | 0.0058 | 0.0077 | 0.0122 | 0.0174 | 0.0254 | 0.0335 | 32% |
| Te–F | 3.955 | 1 | 0.0067 | 0.0100 | 0.0168 | 0.0243 | 0.0357 | 0.0473 | 30% |
| Te–F | 3.964 | 1 | 0.0055 | 0.0075 | 0.0119 | 0.0169 | 0.0247 | 0.0326 | 33% |
| Te–F | 3.964 | 1 | 0.0056 | 0.0073 | 0.0116 | 0.0164 | 0.0240 | 0.0317 | 33% |
| Te–F | 3.966 | 1 | 0.0055 | 0.0073 | 0.0116 | 0.0164 | 0.0240 | 0.0317 | 31% |
| Te–F | 3.968 | 1 | 0.0055 | 0.0073 | 0.0114 | 0.0162 | 0.0236 | 0.0312 | 31% |
| Te–F | 3.970 | 1 | 0.0055 | 0.0073 | 0.0114 | 0.0162 | 0.0236 | 0.0312 | 31% |
| Te–F | 3.971 | 1 | 0.0058 | 0.0081 | 0.0132 | 0.0189 | 0.0277 | 0.0366 | 31% |
| Te–F | 3.978 | 1 | 0.0056 | 0.0074 | 0.0117 | 0.0166 | 0.0242 | 0.0320 | 32% |
| Te–F | 3.982 | 1 | 0.0055 | 0.0073 | 0.0116 | 0.0164 | 0.0239 | 0.0316 | 36% |
| Te–F | 3.988 | 1 | 0.0055 | 0.0073 | 0.0116 | 0.0164 | 0.0240 | 0.0316 | 36% |
| Te–F | 3.991 | 1 | 0.0057 | 0.0077 | 0.0123 | 0.0174 | 0.0255 | 0.0337 | 30% |
| Te–F | 3.995 | 1 | 0.0058 | 0.0082 | 0.0134 | 0.0191 | 0.0280 | 0.0370 | 30% |
| Te–F | 4.004 | 1 | 0.0067 | 0.0108 | 0.0185 | 0.0267 | 0.0394 | 0.0522 | 30% |
| Te–F | 4.004 | 1 | 0.0057 | 0.0076 | 0.0121 | 0.0171 | 0.0250 | 0.0331 | 33% |
| Te–F | 4.005 | 1 | 0.0059 | 0.0079 | 0.0128 | 0.0182 | 0.0266 | 0.0351 | 33% |
| Te–F | 4.011 | 1 | 0.0059 | 0.0080 | 0.0128 | 0.0182 | 0.0267 | 0.0353 | 32% |
| Te–F | 4.012 | 1 | 0.0058 | 0.0079 | 0.0127 | 0.0181 | 0.0266 | 0.0351 | 29% |
| Te–F | 4.014 | 1 | 0.0058 | 0.0080 | 0.0130 | 0.0185 | 0.0271 | 0.0358 | 30% |
| Te–F | 4.019 | 1 | 0.0056 | 0.0074 | 0.0117 | 0.0165 | 0.0242 | 0.0319 | 32% |
| Te–F | 4.021 | 1 | 0.0057 | 0.0076 | 0.0121 | 0.0173 | 0.0252 | 0.0333 | 32% |
| Te–F | 4.032 | 1 | 0.0056 | 0.0074 | 0.0118 | 0.0167 | 0.0244 | 0.0322 | 31% |
| Te–F | 4.039 | 1 | 0.0056 | 0.0074 | 0.0117 | 0.0166 | 0.0243 | 0.0321 | 31% |
| Te–F | 4.039 | 1 | 0.0058 | 0.0080 | 0.0129 | 0.0185 | 0.0270 | 0.0357 | 29% |
| Te–F | 4.047 | 1 | 0.0056 | 0.0074 | 0.0118 | 0.0167 | 0.0244 | 0.0322 | 31% |
| Te–F | 4.052 | 1 | 0.0058 | 0.0080 | 0.0129 | 0.0183 | 0.0268 | 0.0354 | 29% |
| Te–F | 4.053 | 1 | 0.0057 | 0.0075 | 0.0118 | 0.0167 | 0.0244 | 0.0323 | 32% |
| Te–F | 4.056 | 1 | 0.0057 | 0.0075 | 0.0118 | 0.0168 | 0.0245 | 0.0324 | 31% |
| Te–F | 4.061 | 1 | 0.0057 | 0.0077 | 0.0122 | 0.0173 | 0.0253 | 0.0335 | 33% |
| Te–F | 4.061 | 1 | 0.0062 | 0.0092 | 0.0152 | 0.0218 | 0.0321 | 0.0425 | 32% |
| Te–F | 4.062 | 1 | 0.0058 | 0.0079 | 0.0127 | 0.0180 | 0.0264 | 0.0349 | 31% |
| Te–F | 4.062 | 1 | 0.0058 | 0.0079 | 0.0127 | 0.0180 | 0.0264 | 0.0349 | 34% |
| Te–F | 4.065 | 1 | 0.0059 | 0.0083 | 0.0136 | 0.0194 | 0.0284 | 0.0376 | 30% |
| Te–F | 4.065 | 1 | 0.0058 | 0.0082 | 0.0133 | 0.0190 | 0.0279 | 0.0369 | 31% |
| Te–F | 4.067 | 1 | 0.0058 | 0.0079 | 0.0126 | 0.0180 | 0.0263 | 0.0348 | 31% |
| Te–F | 4.067 | 1 | 0.0057 | 0.0078 | 0.0124 | 0.0176 | 0.0258 | 0.0341 | 31% |
| Te–F | 4.073 | 1 | 0.0057 | 0.0078 | 0.0124 | 0.0177 | 0.0259 | 0.0342 | 31% |
| Te–F | 4.076 | 1 | 0.0059 | 0.0084 | 0.0137 | 0.0195 | 0.0286 | 0.0378 | 30% |
| Te–F | 4.077 | 1 | 0.0058 | 0.0078 | 0.0125 | 0.0178 | 0.0260 | 0.0344 | 31% |
| Te–F | 4.082 | 1 | 0.0058 | 0.0078 | 0.0126 | 0.0179 | 0.0262 | 0.0346 | 30% |
| Te–F | 4.090 | 1 | 0.0062 | 0.0088 | 0.0144 | 0.0206 | 0.0302 | 0.0400 | 29% |
| Te–F | 4.091 | 1 | 0.0060 | 0.0087 | 0.0142 | 0.0204 | 0.0299 | 0.0396 | 27% |
| Te–F | 4.093 | 1 | 0.0063 | 0.0091 | 0.0152 | 0.0218 | 0.0320 | 0.0423 | 31% |
| Te–F | 4.093 | 1 | 0.0059 | 0.0083 | 0.0135 | 0.0192 | 0.0282 | 0.0373 | 29% |
| Te–F | 4.105 | 1 | 0.0069 | 0.0103 | 0.0174 | 0.0251 | 0.0370 | 0.0490 | 34% |
| Te–F | 4.106 | 1 | 0.0061 | 0.0084 | 0.0137 | 0.0196 | 0.0288 | 0.0381 | 30% |
| Te–F | 4.111 | 1 | 0.0061 | 0.0085 | 0.0138 | 0.0197 | 0.0288 | 0.0381 | 29% |
| Te–F | 4.121 | 1 | 0.0062 | 0.0090 | 0.0148 | 0.0213 | 0.0312 | 0.0413 | 28% |
| Te–F | 4.232 | 1 | 0.0068 | 0.0106 | 0.0181 | 0.0262 | 0.0387 | 0.0513 | 28% |
| Te–F | 4.238 | 1 | 0.0072 | 0.0109 | 0.0186 | 0.0269 | 0.0397 | 0.0526 | 31% |
| Te–F | 4.242 | 1 | 0.0063 | 0.0092 | 0.0153 | 0.0221 | 0.0324 | 0.0429 | 31% |
| Te–F | 4.249 | 1 | 0.0071 | 0.0108 | 0.0183 | 0.0265 | 0.0390 | 0.0517 | 30% |
| Te–F | 4.501 | 1 | 0.0074 | 0.0131 | 0.0230 | 0.0336 | 0.0497 | 0.0660 | 16% |
| Na–Te | 3.022 | 1 | 0.0058 | 0.0081 | 0.0134 | 0.0193 | 0.0284 | 0.0377 | 62% |
| Na–Te | 3.069 | 1 | 0.0058 | 0.0079 | 0.0130 | 0.0187 | 0.0274 | 0.0363 | 52% |
| Na–Te | 3.073 | 1 | 0.0050 | 0.0064 | 0.0100 | 0.0142 | 0.0208 | 0.0275 | 48% |
| Na–Te | 3.092 | 2 | 0.0057 | 0.0074 | 0.0120 | 0.0171 | 0.0251 | 0.0332 | 44% |
| Na–Te | 3.110 | 1 | 0.0058 | 0.0077 | 0.0125 | 0.0179 | 0.0264 | 0.0349 | 43% |
| Na–Te | 3.117 | 1 | 0.0060 | 0.0082 | 0.0136 | 0.0195 | 0.0287 | 0.0381 | 50% |
| Na–Te | 3.121 | 1 | 0.0059 | 0.0078 | 0.0129 | 0.0184 | 0.0271 | 0.0359 | 41% |
| Na–Te | 3.122 | 1 | 0.0058 | 0.0077 | 0.0127 | 0.0182 | 0.0267 | 0.0354 | 43% |
| Na–Te | 3.128 | 1 | 0.0060 | 0.0081 | 0.0134 | 0.0192 | 0.0282 | 0.0374 | 43% |
| Na–Te | 3.140 | 1 | 0.0053 | 0.0071 | 0.0115 | 0.0165 | 0.0241 | 0.0319 | 40% |
| Na–Te | 3.148 | 1 | 0.0058 | 0.0078 | 0.0128 | 0.0184 | 0.0270 | 0.0358 | 36% |
| Na–Te | 3.175 | 1 | 0.0058 | 0.0078 | 0.0129 | 0.0184 | 0.0271 | 0.0359 | 35% |
| Na–Te | 3.185 | 1 | 0.0059 | 0.0080 | 0.0132 | 0.0190 | 0.0280 | 0.0370 | 34% |
| Na–Te | 3.185 | 1 | 0.0067 | 0.0097 | 0.0166 | 0.0240 | 0.0355 | 0.0470 | 41% |
| Na–Te | 3.198 | 1 | 0.0068 | 0.0101 | 0.0173 | 0.0251 | 0.0371 | 0.0492 | 39% |
| Na–Te | 3.205 | 1 | 0.0059 | 0.0081 | 0.0134 | 0.0193 | 0.0284 | 0.0376 | 32% |
| Na–Te | 3.210 | 1 | 0.0061 | 0.0085 | 0.0141 | 0.0203 | 0.0299 | 0.0395 | 32% |
| Na–Te | 3.211 | 1 | 0.0061 | 0.0085 | 0.0141 | 0.0203 | 0.0299 | 0.0396 | 32% |
| Na–Te | 3.216 | 1 | 0.0062 | 0.0086 | 0.0143 | 0.0206 | 0.0304 | 0.0403 | 31% |
| Na–Te | 3.223 | 1 | 0.0072 | 0.0108 | 0.0187 | 0.0272 | 0.0403 | 0.0535 | 31% |
| Na–Te | 3.224 | 1 | 0.0071 | 0.0106 | 0.0182 | 0.0265 | 0.0392 | 0.0519 | 32% |
| Na–Te | 3.225 | 1 | 0.0063 | 0.0089 | 0.0149 | 0.0215 | 0.0317 | 0.0421 | 29% |
| Na–Te | 3.229 | 1 | 0.0065 | 0.0095 | 0.0162 | 0.0235 | 0.0346 | 0.0459 | 29% |
| Na–Te | 3.230 | 1 | 0.0065 | 0.0095 | 0.0161 | 0.0234 | 0.0345 | 0.0457 | 29% |
| Na–Te | 3.236 | 1 | 0.0065 | 0.0094 | 0.0160 | 0.0231 | 0.0341 | 0.0452 | 29% |
| Na–Te | 3.238 | 1 | 0.0069 | 0.0110 | 0.0191 | 0.0279 | 0.0413 | 0.0547 | 31% |
| Na–Te | 3.238 | 1 | 0.0063 | 0.0089 | 0.0150 | 0.0216 | 0.0318 | 0.0422 | 28% |
| Na–Te | 3.239 | 1 | 0.0063 | 0.0089 | 0.0150 | 0.0217 | 0.0319 | 0.0423 | 29% |
| Na–Te | 3.242 | 1 | 0.0064 | 0.0092 | 0.0155 | 0.0224 | 0.0331 | 0.0438 | 27% |
| Na–Te | 3.242 | 1 | 0.0063 | 0.0090 | 0.0152 | 0.0220 | 0.0324 | 0.0429 | 29% |
| Na–Te | 3.244 | 1 | 0.0066 | 0.0095 | 0.0162 | 0.0235 | 0.0346 | 0.0459 | 29% |
| Na–Te | 3.246 | 1 | 0.0066 | 0.0096 | 0.0164 | 0.0238 | 0.0351 | 0.0465 | 28% |
| Na–Te | 3.246 | 1 | 0.0066 | 0.0098 | 0.0168 | 0.0244 | 0.0361 | 0.0478 | 27% |
| Na–Te | 3.250 | 1 | 0.0063 | 0.0091 | 0.0154 | 0.0222 | 0.0328 | 0.0434 | 27% |
| Na–Te | 3.252 | 1 | 0.0063 | 0.0090 | 0.0152 | 0.0220 | 0.0324 | 0.0429 | 27% |
| Na–Te | 3.253 | 1 | 0.0063 | 0.0090 | 0.0152 | 0.0220 | 0.0324 | 0.0429 | 26% |
| Na–Te | 3.254 | 1 | 0.0063 | 0.0090 | 0.0152 | 0.0220 | 0.0324 | 0.0429 | 27% |
| Na–Te | 3.255 | 1 | 0.0072 | 0.0111 | 0.0194 | 0.0283 | 0.0418 | 0.0555 | 32% |
| Na–Te | 3.255 | 1 | 0.0067 | 0.0098 | 0.0168 | 0.0243 | 0.0359 | 0.0476 | 27% |
| Na–Te | 3.256 | 1 | 0.0066 | 0.0095 | 0.0161 | 0.0233 | 0.0344 | 0.0456 | 26% |
| Na–Te | 3.257 | 1 | 0.0067 | 0.0099 | 0.0170 | 0.0247 | 0.0365 | 0.0484 | 27% |
| Na–Te | 3.260 | 1 | 0.0062 | 0.0090 | 0.0151 | 0.0218 | 0.0322 | 0.0426 | 27% |
| Na–Te | 3.260 | 1 | 0.0061 | 0.0087 | 0.0147 | 0.0211 | 0.0311 | 0.0413 | 27% |
| Na–Te | 3.265 | 1 | 0.0065 | 0.0096 | 0.0163 | 0.0236 | 0.0349 | 0.0462 | 27% |
| Na–Te | 3.266 | 1 | 0.0066 | 0.0097 | 0.0165 | 0.0239 | 0.0353 | 0.0467 | 26% |
| Na–Te | 3.271 | 1 | 0.0068 | 0.0101 | 0.0173 | 0.0251 | 0.0371 | 0.0492 | 27% |
| Na–Te | 3.272 | 1 | 0.0066 | 0.0096 | 0.0163 | 0.0237 | 0.0349 | 0.0463 | 25% |
| Na–Te | 3.273 | 1 | 0.0063 | 0.0092 | 0.0156 | 0.0226 | 0.0333 | 0.0441 | 26% |
| Na–Te | 3.274 | 1 | 0.0067 | 0.0098 | 0.0167 | 0.0242 | 0.0357 | 0.0474 | 25% |
| Na–Te | 3.275 | 1 | 0.0067 | 0.0098 | 0.0167 | 0.0242 | 0.0357 | 0.0474 | 25% |
| Na–Te | 3.276 | 1 | 0.0067 | 0.0099 | 0.0169 | 0.0245 | 0.0362 | 0.0480 | 25% |
| Na–Te | 3.278 | 1 | 0.0068 | 0.0100 | 0.0172 | 0.0250 | 0.0369 | 0.0489 | 25% |
| Na–Te | 3.278 | 1 | 0.0067 | 0.0099 | 0.0170 | 0.0246 | 0.0363 | 0.0482 | 24% |
| Na–Te | 3.278 | 1 | 0.0070 | 0.0105 | 0.0181 | 0.0263 | 0.0388 | 0.0515 | 25% |
| Na–Te | 3.279 | 1 | 0.0069 | 0.0102 | 0.0175 | 0.0253 | 0.0374 | 0.0497 | 25% |
| Na–Te | 3.285 | 1 | 0.0066 | 0.0096 | 0.0164 | 0.0238 | 0.0352 | 0.0466 | 25% |
| Na–Te | 3.286 | 1 | 0.0069 | 0.0104 | 0.0179 | 0.0260 | 0.0385 | 0.0511 | 25% |
| Na–Te | 3.290 | 1 | 0.0070 | 0.0107 | 0.0185 | 0.0269 | 0.0397 | 0.0527 | 24% |
| Na–Te | 3.292 | 1 | 0.0070 | 0.0106 | 0.0183 | 0.0266 | 0.0393 | 0.0522 | 23% |
| Na–Te | 3.292 | 1 | 0.0067 | 0.0099 | 0.0169 | 0.0244 | 0.0361 | 0.0479 | 24% |
| Na–Te | 3.302 | 1 | 0.0075 | 0.0118 | 0.0207 | 0.0302 | 0.0447 | 0.0593 | 27% |
| Na–Te | 3.309 | 1 | 0.0071 | 0.0108 | 0.0187 | 0.0272 | 0.0402 | 0.0534 | 21% |
| Na–Te | 3.309 | 1 | 0.0069 | 0.0103 | 0.0177 | 0.0257 | 0.0379 | 0.0503 | 22% |
| Na–Te | 3.310 | 1 | 0.0076 | 0.0122 | 0.0215 | 0.0314 | 0.0465 | 0.0617 | 25% |
| Na–Te | 3.314 | 1 | 0.0069 | 0.0103 | 0.0177 | 0.0258 | 0.0381 | 0.0505 | 22% |
| Na–Te | 3.317 | 1 | 0.0069 | 0.0104 | 0.0180 | 0.0261 | 0.0386 | 0.0512 | 22% |
| Na–Te | 3.321 | 1 | 0.0070 | 0.0106 | 0.0183 | 0.0266 | 0.0393 | 0.0521 | 21% |
| Na–Te | 3.322 | 1 | 0.0070 | 0.0107 | 0.0185 | 0.0269 | 0.0397 | 0.0527 | 21% |
| Na–Te | 3.324 | 1 | 0.0076 | 0.0122 | 0.0216 | 0.0315 | 0.0467 | 0.0621 | 19% |
| Na–Te | 3.331 | 1 | 0.0072 | 0.0111 | 0.0192 | 0.0280 | 0.0415 | 0.0550 | 20% |
| Na–Te | 3.334 | 1 | 0.0073 | 0.0113 | 0.0198 | 0.0288 | 0.0427 | 0.0566 | 23% |
| Na–Te | 3.336 | 1 | 0.0080 | 0.0132 | 0.0236 | 0.0345 | 0.0512 | 0.0680 | 23% |
| Na–Te | 3.351 | 1 | 0.0068 | 0.0107 | 0.0185 | 0.0269 | 0.0398 | 0.0527 | 21% |
| Na–Te | 3.369 | 1 | 0.0077 | 0.0125 | 0.0221 | 0.0323 | 0.0478 | 0.0635 | 17% |
| Na–Te | 3.376 | 1 | 0.0077 | 0.0128 | 0.0227 | 0.0332 | 0.0492 | 0.0653 | 16% |
| Na–Te | 3.408 | 1 | 0.0072 | 0.0117 | 0.0206 | 0.0301 | 0.0445 | 0.0591 | 16% |
| Na–Te | 3.410 | 1 | 0.0079 | 0.0131 | 0.0232 | 0.0340 | 0.0505 | 0.0670 | 14% |
| Na–Te | 3.421 | 1 | 0.0079 | 0.0131 | 0.0233 | 0.0341 | 0.0506 | 0.0673 | 13% |
| Na–Te | 3.430 | 1 | 0.0098 | 0.0199 | 0.0368 | 0.0544 | 0.0810 | 0.1077 | 12% |
| Na–Te | 3.430 | 1 | 0.0070 | 0.0112 | 0.0196 | 0.0285 | 0.0422 | 0.0561 | 14% |
| Na–Te | 3.431 | 1 | 0.0071 | 0.0114 | 0.0200 | 0.0291 | 0.0431 | 0.0572 | 14% |
| Na–Te | 3.439 | 1 | 0.0073 | 0.0124 | 0.0220 | 0.0321 | 0.0476 | 0.0632 | 11% |
| Na–Te | 3.445 | 1 | 0.0073 | 0.0124 | 0.0219 | 0.0320 | 0.0474 | 0.0629 | 11% |
| Na–Te | 3.457 | 1 | 0.0060 | 0.0094 | 0.0160 | 0.0232 | 0.0342 | 0.0453 | 16% |
| Na–Te | 3.464 | 1 | 0.0085 | 0.0147 | 0.0266 | 0.0390 | 0.0579 | 0.0770 | 10% |
| Na–Te | 3.466 | 1 | 0.0080 | 0.0140 | 0.0251 | 0.0368 | 0.0546 | 0.0725 | 10% |
| Na–Te | 3.469 | 1 | 0.0085 | 0.0152 | 0.0274 | 0.0403 | 0.0598 | 0.0795 | 7% |
| Na–Te | 3.525 | 1 | 0.0089 | 0.0164 | 0.0298 | 0.0438 | 0.0652 | 0.0866 | 3% |
| Na–Te | 3.851 | 1 | 0.0096 | 0.0197 | 0.0365 | 0.0540 | 0.0804 | 0.1069 | −1% |
| Na–Te | 3.863 | 1 | 0.0104 | 0.0224 | 0.0419 | 0.0621 | 0.0925 | 0.1231 | −4% |
| Na–Te | 3.934 | 1 | 0.0103 | 0.0220 | 0.0412 | 0.0609 | 0.0908 | 0.1208 | −3% |
| Na–Te | 3.955 | 1 | 0.0088 | 0.0170 | 0.0310 | 0.0457 | 0.0680 | 0.0903 | −4% |
| Na–Te | 3.999 | 1 | 0.0090 | 0.0175 | 0.0320 | 0.0472 | 0.0702 | 0.0933 | −4% |
| Sr–Te | 3.222 | 1 | 0.0024 | 0.0035 | 0.0059 | 0.0085 | 0.0126 | 0.0167 | 58% |
| Sr–Te | 3.224 | 1 | 0.0025 | 0.0036 | 0.0061 | 0.0089 | 0.0131 | 0.0174 | 64% |
| Sr–Te | 3.232 | 1 | 0.0025 | 0.0037 | 0.0062 | 0.0091 | 0.0134 | 0.0177 | 61% |
| Sr–Te | 3.237 | 1 | 0.0025 | 0.0036 | 0.0061 | 0.0088 | 0.0129 | 0.0172 | 58% |
| Sr–Te | 3.237 | 1 | 0.0025 | 0.0036 | 0.0061 | 0.0088 | 0.0131 | 0.0173 | 59% |
| Sr–Te | 3.239 | 1 | 0.0025 | 0.0036 | 0.0061 | 0.0088 | 0.0130 | 0.0172 | 58% |
| Sr–Te | 3.246 | 1 | 0.0026 | 0.0038 | 0.0064 | 0.0094 | 0.0138 | 0.0183 | 56% |
| Sr–Te | 3.258 | 1 | 0.0026 | 0.0038 | 0.0065 | 0.0095 | 0.0140 | 0.0186 | 57% |
| Sr–Te | 3.266 | 1 | 0.0027 | 0.0040 | 0.0070 | 0.0102 | 0.0150 | 0.0199 | 60% |
| Sr–Te | 3.284 | 1 | 0.0027 | 0.0040 | 0.0068 | 0.0099 | 0.0147 | 0.0195 | 54% |
| Sr–Te | 3.285 | 1 | 0.0027 | 0.0040 | 0.0068 | 0.0100 | 0.0147 | 0.0195 | 54% |
| Sr–Te | 3.289 | 1 | 0.0026 | 0.0039 | 0.0067 | 0.0098 | 0.0145 | 0.0192 | 53% |
| Sr–Te | 3.295 | 1 | 0.0027 | 0.0042 | 0.0073 | 0.0106 | 0.0157 | 0.0208 | 58% |
| Sr–Te | 3.313 | 1 | 0.0028 | 0.0044 | 0.0077 | 0.0113 | 0.0167 | 0.0221 | 56% |
| Sr–Te | 3.314 | 1 | 0.0028 | 0.0043 | 0.0075 | 0.0109 | 0.0161 | 0.0213 | 49% |
| Sr–Te | 3.325 | 1 | 0.0028 | 0.0043 | 0.0076 | 0.0111 | 0.0164 | 0.0217 | 49% |
| Sr–Te | 3.342 | 1 | 0.0029 | 0.0045 | 0.0079 | 0.0116 | 0.0171 | 0.0228 | 48% |
| Sr–Te | 3.346 | 1 | 0.0029 | 0.0046 | 0.0081 | 0.0118 | 0.0175 | 0.0232 | 49% |
| Sr–Te | 3.365 | 1 | 0.0030 | 0.0049 | 0.0087 | 0.0127 | 0.0188 | 0.0250 | 47% |
| Sr–Te | 3.402 | 1 | 0.0031 | 0.0051 | 0.0090 | 0.0132 | 0.0196 | 0.0261 | 50% |
| Sr–Te | 3.409 | 1 | 0.0035 | 0.0063 | 0.0114 | 0.0168 | 0.0249 | 0.0331 | 45% |
| Sr–Te | 3.427 | 1 | 0.0036 | 0.0067 | 0.0124 | 0.0182 | 0.0272 | 0.0361 | 43% |
| Sr–Te | 3.433 | 1 | 0.0032 | 0.0054 | 0.0098 | 0.0144 | 0.0213 | 0.0283 | 42% |
| Sr–Te | 3.437 | 1 | 0.0033 | 0.0057 | 0.0102 | 0.0150 | 0.0223 | 0.0296 | 38% |
| Sr–Te | 3.481 | 1 | 0.0035 | 0.0065 | 0.0119 | 0.0176 | 0.0262 | 0.0348 | 31% |
| Sr–Te | 3.557 | 1 | 0.0038 | 0.0075 | 0.0138 | 0.0204 | 0.0305 | 0.0405 | 23% |

Where a shell is narrow, a measurement sees its thermal σ² and the static variance of its lengths added together. By kind, and split at any gap of over 0.2 Å, these are:

| Pair | Contacts in the primitive cell | Mean length (Å) | Static variance (Å²) | Thermal σ² at 20 K (Å²) | At 300 K | Range of lengths (Å) | Range of σ² at 300 K |
| --- | --- | --- | --- | --- | --- | --- | --- |
| Na–F | 51 | 2.336 | 0.0032 | 0.0077 | 0.0187 | 2.215 to 2.545 | 0.0110 to 0.0548 |
| Sr–F | 12 | 2.522 | 0.0095 | 0.0059 | 0.0200 | 2.412 to 2.721 | 0.0077 to 0.0676 |
| Te–F from 3.57 Å | 81 | 3.972 | 0.0190 | 0.0058 | 0.0185 | 3.567 to 4.249 | 0.0154 to 0.0269 |
| Te–F from 4.50 Å | 1 | 4.501 | 0.0000 | 0.0074 | 0.0336 | 4.501 to 4.501 | 0.0336 to 0.0336 |
| Na–Te from 3.02 Å | 89 | 3.271 | 0.0099 | 0.0067 | 0.0254 | 3.022 to 3.525 | 0.0142 to 0.0544 |
| Na–Te from 3.85 Å | 5 | 3.920 | 0.0031 | 0.0096 | 0.0540 | 3.851 to 3.999 | 0.0457 to 0.0621 |
| Sr–Te | 26 | 3.326 | 0.0077 | 0.0029 | 0.0118 | 3.222 to 3.557 | 0.0085 to 0.0204 |

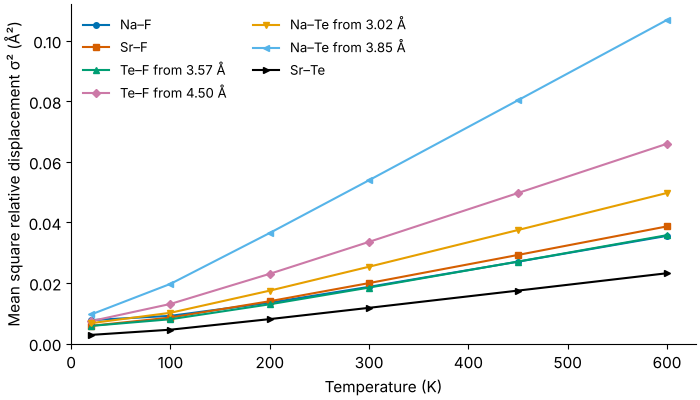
The mean σ² of each kind of near contact in S40. A stiff bond has a small value that rises slowly.

#### Pair distribution

Every pair within 13.5 Å adds a Gaussian of variance σ² at its distance. With ρᵢⱼ(r) the pairs of two elements per Å and per atom, each counted from both of its atoms, ρ the atoms per Å³ and w an element's weight, G(r) = Σ wᵢ·wⱼ·ρᵢⱼ(r)/(⟨w⟩²·r) − 4πr·ρ. Here ρ = 1/22.252. For X-rays w is taken as the atomic number, and for neutrons it is the natural element's scattering length in pymatgen's table. At 300 K, in 1/Å²:

| r (Å) | X-rays | neutrons |
| --- | --- | --- |
| 1.20 | −0.68 | −0.68 |
| 1.30 | −0.73 | −0.73 |
| 1.40 | −0.79 | −0.79 |
| 1.50 | −0.85 | −0.85 |
| 1.60 | −0.90 | −0.90 |
| 1.70 | −0.96 | −0.96 |
| 1.80 | −1.02 | −1.01 |
| 1.90 | −1.07 | −1.06 |
| 2.00 | −1.10 | −1.01 |
| 2.10 | −1.06 | −0.65 |
| 2.20 | −0.91 | 0.18 |
| 2.30 | −0.73 | 0.94 |
| 2.40 | −0.68 | 1.00 |
| 2.50 | −0.88 | 0.25 |
| 2.60 | −1.19 | −0.66 |
| 2.70 | −1.40 | −1.19 |
| 2.80 | −1.44 | −1.35 |
| 2.90 | −1.22 | −1.18 |
| 3.00 | −0.50 | −0.54 |
| 3.10 | 1.19 | 0.74 |
| 3.20 | 3.70 | 2.35 |
| 3.30 | 4.48 | 2.82 |
| 3.40 | 2.79 | 1.78 |
| 3.50 | 0.88 | 0.56 |
| 3.60 | −0.33 | −0.25 |
| 3.70 | −0.90 | −0.60 |
| 3.80 | −0.89 | −0.39 |
| 3.90 | −0.55 | 0.16 |
| 4.00 | −0.38 | 0.41 |
| 4.10 | −0.61 | 0.00 |
| 4.20 | −1.02 | −0.69 |
| 4.30 | −1.15 | −1.08 |
| 4.40 | −0.47 | −0.89 |
| 4.50 | 1.27 | −0.09 |
| 4.60 | 2.76 | 0.64 |
| 4.70 | 2.30 | 0.49 |
| 4.80 | 0.58 | −0.21 |
| 4.90 | −0.72 | −0.64 |
| 5.00 | −1.32 | −0.49 |
| 5.10 | −1.60 | −0.02 |
| 5.20 | −1.74 | 0.23 |
| 5.30 | −1.64 | 0.08 |
| 5.40 | −1.08 | −0.01 |
| 5.50 | 0.09 | 0.45 |
| 5.60 | 1.41 | 1.20 |
| 5.70 | 1.98 | 1.49 |
| 5.80 | 1.43 | 0.95 |
| 5.90 | 0.28 | −0.08 |
| 6.00 | −0.70 | −0.98 |
| 6.10 | −1.14 | −1.45 |
| 6.20 | −1.07 | −1.47 |
| 6.30 | −0.49 | −1.15 |
| 6.40 | 0.61 | −0.58 |
| 6.50 | 1.49 | −0.05 |
| 6.60 | 1.17 | 0.08 |
| 6.70 | 0.01 | −0.11 |
| 6.80 | −0.95 | −0.20 |
| 6.90 | −1.23 | −0.05 |
| 7.00 | −0.87 | 0.23 |
| 7.10 | −0.08 | 0.53 |
| 7.20 | 0.73 | 0.81 |
| 7.30 | 1.06 | 0.93 |
| 7.40 | 0.85 | 0.84 |
| 7.50 | 0.63 | 0.87 |
| 7.60 | 0.72 | 1.06 |
| 7.70 | 0.79 | 0.97 |
| 7.80 | 0.54 | 0.40 |
| 7.90 | 0.09 | −0.33 |
| 8.00 | −0.44 | −0.85 |

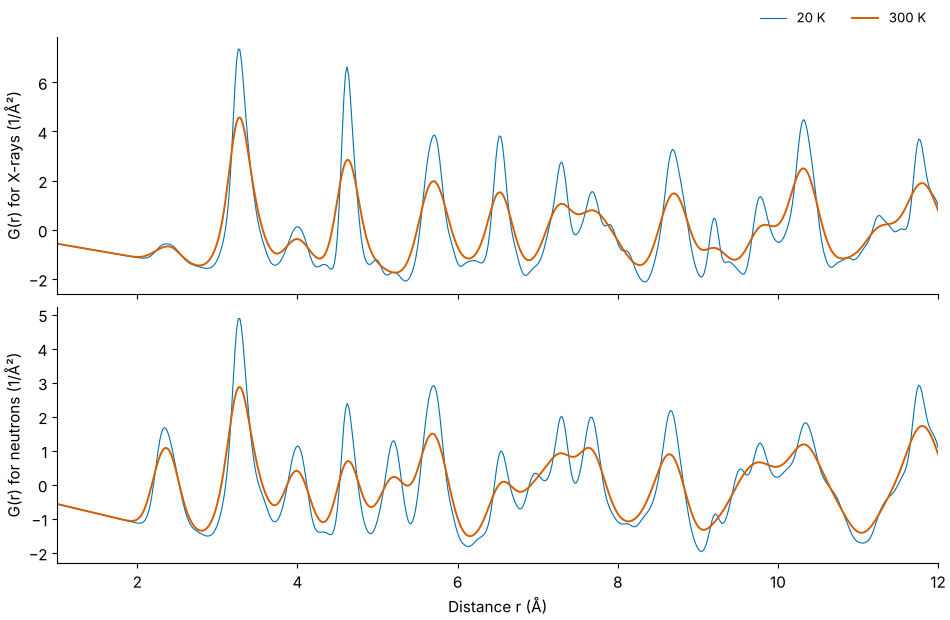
The reduced pair distribution function of S40 at 20 and 300 K, weighted for X-rays and for neutrons. The peaks' widths come from harmonic vibration alone, with no instrument's blur.

#### Kinetic energies and isotopes

An atom's kinetic energy K is half of its share of every mode's energy, and its mean force constant is its mass times its mean square angular frequency. K exceeds the classical 3kT/2 by an amount that, when hot, goes as the force constant over the mass, so among one element's sites the stiffest draws the heavy isotopes most. Modes too soft to count elsewhere are given their classical energy here. For a nominal isotope one unit heavier than the element's mean mass m, whether or not it has one, ln β = (K/kT − 3/2)/(m + 1), to first order in the mass. For the first site below at 300 K that is (42.124/25.852 − 1.5)/(19.00 + 1) = 6.47×10⁻³. Between two phases at equilibrium the difference of their 1000 ln β is the vibrational part of the fractionation, per thousand. In the heaviest elements the nucleus's size matters more.

| Element | Atoms | Nearest neighbour (Å) | K at 20 K (meV) | K at 300 K | K at 600 K | Force constant (N/m) | 1000 ln β at 300 K | At 600 K |
| --- | --- | --- | --- | --- | --- | --- | --- | --- |
| F | 1 | 2.296 | 18.578 | 42.124 | 79.260 | 52 | 6.47 | 1.65 |
| F | 1 | 2.215 | 19.104 | 42.111 | 79.250 | 51 | 6.45 | 1.64 |
| F | 1 | 2.311 | 19.941 | 42.265 | 79.326 | 54 | 6.74 | 1.71 |
| F | 1 | 2.302 | 20.053 | 42.329 | 79.360 | 55 | 6.87 | 1.74 |
| F | 1 | 2.238 | 21.946 | 43.071 | 79.745 | 66 | 8.30 | 2.12 |
| F | 1 | 2.359 | 19.898 | 42.374 | 79.385 | 55 | 6.96 | 1.77 |
| F | 1 | 2.304 | 19.205 | 42.087 | 79.236 | 51 | 6.40 | 1.62 |
| F | 1 | 2.304 | 20.695 | 42.548 | 79.472 | 58 | 7.29 | 1.85 |
| F | 1 | 2.270 | 20.815 | 42.676 | 79.541 | 60 | 7.54 | 1.92 |
| F | 1 | 2.329 | 16.963 | 41.469 | 78.920 | 41 | 5.20 | 1.32 |
| F | 1 | 2.289 | 20.134 | 42.367 | 79.379 | 55 | 6.94 | 1.76 |
| F | 1 | 2.286 | 20.560 | 42.525 | 79.461 | 58 | 7.25 | 1.84 |
| Na | 1 | 2.352 | 14.323 | 40.830 | 78.595 | 38 | 3.31 | 0.84 |
| Na | 1 | 2.311 | 16.248 | 41.197 | 78.780 | 45 | 3.90 | 0.99 |
| Na | 1 | 2.304 | 14.815 | 40.897 | 78.629 | 39 | 3.42 | 0.86 |
| Na | 1 | 2.302 | 15.110 | 40.956 | 78.659 | 40 | 3.51 | 0.89 |
| Na | 1 | 2.286 | 15.062 | 40.911 | 78.635 | 39 | 3.44 | 0.87 |
| Na | 1 | 2.313 | 14.847 | 40.817 | 78.586 | 38 | 3.29 | 0.83 |
| Na | 1 | 2.296 | 14.898 | 40.894 | 78.627 | 39 | 3.41 | 0.86 |
| Na | 1 | 2.289 | 16.005 | 41.129 | 78.746 | 44 | 3.79 | 0.96 |
| Na | 1 | 2.545 | 11.839 | 40.069 | 78.206 | 24 | 2.08 | 0.52 |
| Na | 1 | 2.467 | 13.649 | 40.543 | 78.447 | 33 | 2.85 | 0.72 |
| Na | 1 | 2.305 | 14.940 | 40.914 | 78.637 | 40 | 3.44 | 0.87 |
| Na | 1 | 2.304 | 15.568 | 41.058 | 78.710 | 42 | 3.68 | 0.93 |
| Na | 1 | 2.328 | 14.932 | 40.830 | 78.593 | 38 | 3.31 | 0.84 |
| Na | 1 | 2.322 | 15.030 | 40.878 | 78.618 | 39 | 3.39 | 0.86 |
| Na | 1 | 2.238 | 16.504 | 41.355 | 78.863 | 48 | 4.15 | 1.05 |
| Na | 1 | 2.304 | 15.474 | 40.971 | 78.665 | 41 | 3.54 | 0.89 |
| Na | 1 | 2.329 | 14.910 | 40.814 | 78.584 | 38 | 3.28 | 0.83 |
| Na | 1 | 2.215 | 18.074 | 41.772 | 79.075 | 56 | 4.83 | 1.23 |
| Na | 1 | 2.305 | 15.625 | 41.075 | 78.719 | 43 | 3.70 | 0.94 |
| Na | 1 | 2.305 | 15.552 | 41.063 | 78.713 | 42 | 3.68 | 0.93 |
| Na | 1 | 2.298 | 15.722 | 41.083 | 78.723 | 43 | 3.72 | 0.94 |
| Na | 1 | 2.309 | 15.221 | 40.952 | 78.656 | 40 | 3.50 | 0.89 |
| Na | 1 | 2.270 | 15.353 | 40.961 | 78.660 | 40 | 3.52 | 0.89 |
| Na | 1 | 2.333 | 14.735 | 40.808 | 78.582 | 38 | 3.27 | 0.83 |
| Sr | 1 | 2.541 | 9.064 | 39.590 | 77.964 | 57 | 0.35 | 0.09 |
| Sr | 1 | 2.551 | 11.438 | 40.020 | 78.181 | 87 | 0.54 | 0.14 |
| Sr | 1 | 2.473 | 11.162 | 39.968 | 78.155 | 83 | 0.52 | 0.13 |
| Sr | 1 | 2.412 | 11.228 | 40.085 | 78.216 | 92 | 0.57 | 0.14 |
| Sr | 1 | 2.449 | 10.936 | 39.935 | 78.139 | 81 | 0.51 | 0.13 |
| Sr | 1 | 2.419 | 12.029 | 40.221 | 78.285 | 102 | 0.63 | 0.16 |
| Te | 1 | 3.232 | 8.301 | 39.438 | 77.888 | 67 | 0.20 | 0.05 |
| Te | 1 | 3.092 | 8.845 | 39.530 | 77.934 | 77 | 0.23 | 0.06 |
| Te | 1 | 3.210 | 7.894 | 39.356 | 77.846 | 59 | 0.17 | 0.04 |
| Te | 1 | 3.185 | 7.480 | 39.305 | 77.820 | 54 | 0.16 | 0.04 |
| Te | 1 | 3.022 | 8.521 | 39.498 | 77.918 | 73 | 0.22 | 0.05 |
| Te | 1 | 3.223 | 8.504 | 39.454 | 77.895 | 69 | 0.20 | 0.05 |
| Te | 1 | 3.185 | 7.790 | 39.341 | 77.839 | 57 | 0.17 | 0.04 |
| Te | 1 | 3.242 | 7.892 | 39.363 | 77.850 | 60 | 0.18 | 0.04 |
| Te | 1 | 3.069 | 9.201 | 39.603 | 77.970 | 84 | 0.25 | 0.06 |
| Te | 1 | 3.257 | 7.307 | 39.277 | 77.806 | 51 | 0.15 | 0.04 |
| Te | 1 | 3.205 | 7.846 | 39.350 | 77.843 | 58 | 0.17 | 0.04 |
| Te | 1 | 3.073 | 8.242 | 39.447 | 77.892 | 68 | 0.20 | 0.05 |

### Limits

As a test, six supercells were drawn from the harmonic phonons' own distribution of displacements, with zero-point motion. This is the rms force that the harmonic constants miss in them, as a share of the whole, at the first of 100, 300 and 600 K where it passes 40%. The test's supercell is smaller than the phonons', and has harmonic constants of its own. A large share need not shift an element's mean frequency much.

| T (K) | All atoms of S40 | F | Na | Sr | Te |
| --- | --- | --- | --- | --- | --- |
| 300 | 42% | 49% | 41% | 45% | 30% |

The motion is harmonic, so the peaks are symmetric. These values have no error bar of their own. In S40 42% of the rms force at 300 K isn't harmonic, so its values at that temperature and above are rough. No separate long-range electric term is added to the phonons, so the splitting of longitudinal from transverse optical modes is missing at Γ and rough near it. A shell ends at the widest gap in its distances that begins within 1.35 times the shortest. For loose contacts a small change of structure can move that end far, so their counts and means can't be compared between polymorphs. The Te–F contacts stop at 4.501 Å, and the next is at 5.283 Å.
